# Simulated properties of Ag4B2OF8, polymorph S3

The nominal charges in Ag4B2OF8 are Ag +1, B +3, O -2 and F -1. A structure search gave the polymorphs and their orderings their names. “The learned potential” is the interatomic potential of that search. Our DFT code, like VASP, is a plane-wave DFT code. These logs supplement a report on the compound, whose other calculations supply the inputs that aren't derived here.

S3, an ordered state, as relaxed in r²SCAN+rVV10 with no U, in fractional coordinates:
P21; a 4.420, b 7.369, c 23.228, α 90.0, β 90.5, γ 90.0
Ag 2a 0.605 0.460 0.089
Ag 2a 0.440 0.948 0.412
Ag 2a 0.605 0.992 0.089
Ag 2a 0.440 0.505 0.412
Ag 2a 0.517 0.476 0.251
Ag 2a 0.517 0.977 0.251
Ag 2a 0.964 0.726 0.301
Ag 2a 0.072 0.226 0.201
B 2a 0.146 0.726 0.174
B 2a 0.881 0.227 0.328
B 2a 0.969 0.726 0.987
B 2a 0.941 0.227 0.497
O 2a 0.746 0.227 0.272
O 2a 0.290 0.726 0.229
F 2a 0.661 0.227 0.373
F 2a 0.354 0.727 0.128
F 2a 0.937 0.727 0.447
F 2a 0.121 0.380 0.044
F 2a 0.064 0.384 0.337
F 2a 0.959 0.883 0.166
F 2a 0.120 0.071 0.044
F 2a 0.756 0.381 0.490
F 2a 0.285 0.726 0.992
F 2a 0.756 0.073 0.490
F 2a 0.064 0.069 0.337
F 2a 0.960 0.570 0.166
F 2a 0.518 0.727 0.344
F 2a 0.501 0.226 0.154
F 2a 0.168 0.227 0.456
F 2a 0.839 0.726 0.041
Ag has 2 to 7 O/F at 2.16–2.61 Å (uncounted ones from 2.64); B has 4 O/F at 1.39–1.43 Å.
By those neighbours, the Ag polyhedra share corners and edges with one another and form sheets; no two B share an anion. All the bonds between cations and anions together form a three-dimensional network.

A calculation below may use another cell or other axes, or relax the structure again.

## Charges and bonding of Ag4B2OF8 in polymorph S3

It is one ordered structure, in space group P21/m.

Bader's analysis divides space at the surfaces across which the electron density has no gradient, so that each nucleus has a basin. The basins were found in the density of all electrons, rebuilt from the projector-augmented waves, with the weights of Yu and Trinkle in critic2. The smooth valence density was then added up in them, since a grid can't resolve the cusps at the nuclei.

The cell has 60 atoms, and these vectors in Å, which fix the axes x, y and z and all fractional coordinates: a₁ = (4.4202, 0.0000, 0.0375); a₂ = (0.0000, 7.3691, 0.0000); a₃ = (-0.0137, 0.0000, 23.2283). The density is that of r²SCAN+rVV10 in VASP at 600 eV, on a 4×3×1 mesh of k-points, and is tabulated on a grid of 64×108×360 points.

```
       N       E                     dE             d eps       ncg     rms          rms(c)
DAV:   1    -0.594086842190E+03   -0.59409E+03   -0.14326E+01  5672   0.169E+01    0.346E+00
DAV:   2    -0.593948719015E+03    0.13812E+00   -0.83872E-01  6384   0.576E+00    0.188E+00
DAV:   3    -0.593935870456E+03    0.12849E-01   -0.17511E-01  6184   0.179E+00    0.882E-01
DAV:   4    -0.593933625190E+03    0.22453E-02   -0.15705E-02  6240   0.737E-01    0.303E-01
DAV:   5    -0.593932804657E+03    0.82053E-03   -0.30685E-03  6392   0.279E-01    0.604E-02
DAV:   6    -0.593932864633E+03   -0.59976E-04   -0.64973E-04  5768   0.132E-01    0.391E-02
DAV:   7    -0.593932822596E+03    0.42037E-04   -0.38624E-05  3392   0.676E-02    0.128E-02
DAV:   8    -0.593932814947E+03    0.76491E-05   -0.13713E-04  4472   0.417E-02
   1 F= -.59393281E+03 E0= -.59393281E+03  d E =-.585249E-20
```

This is critic2's table, with the atoms in order of atomic number. Volumes are in bohr³, each of 0.14818 Å³. The last column has the valence electrons in each basin, and the columns cp, ncp and mult, which label the sites, aren't used. Nor are Pop and Lap, the sums of the whole density and its Laplacian, which the cusps spoil.

```
* Integrated atomic properties
# Integrable properties 1 to 4
# Id   cp   ncp   Name  Z   mult     Volume            Pop             Lap          electrons
  1    1    1      B    5   --   7.29126495E+00  2.50776765E+00  4.71335943E-02  5.21201453E-01
  2    2    2      B    5   --   7.31232173E+00  2.50848390E+00  6.58750940E-02  5.21192173E-01
  3    3    3      B    5   --   6.89144449E+00  2.48494502E+00 -1.00755548E-01  4.93624874E-01
  4    4    4      B    5   --   6.86260827E+00  2.48400934E+00  6.14581214E-02  4.94384104E-01
  5    5    2      B    5   --   7.31232173E+00  2.50848390E+00  6.58750940E-02  5.21192173E-01
  6    6    1      B    5   --   7.29126495E+00  2.50776765E+00  4.71335943E-02  5.21201453E-01
  7    7    4      B    5   --   6.86260827E+00  2.48400934E+00  6.14581214E-02  4.94384104E-01
  8    8    3      B    5   --   6.89144449E+00  2.48494502E+00 -1.00755548E-01  4.93624874E-01
  9    9    5      O    8   --   7.75085845E+01  9.30627442E+00 -3.50601498E-02  7.32352965E+00
  10   10   6      O    8   --   7.75117092E+01  9.27738622E+00 -3.66897827E-02  7.32814883E+00
  11   11   6      O    8   --   7.75117092E+01  9.27738622E+00 -3.66897827E-02  7.32814883E+00
  12   12   5      O    8   --   7.75085845E+01  9.30627442E+00 -3.50601498E-02  7.32352965E+00
  13   13   7      F    9   --   8.27938279E+01  9.79468879E+00 -1.39732028E-02  7.84173775E+00
  14   14   8      F    9   --   8.50252476E+01  9.79123889E+00  4.33813781E-03  7.83992164E+00
  15   15   9      F    9   --   9.06241815E+01  9.84982083E+00 -2.01841312E-02  7.85483509E+00
  16   16   10     F    9   --   8.48955950E+01  9.93734746E+00  6.26059713E-02  7.84155315E+00
  17   17   11     F    9   --   8.74061223E+01  9.81830114E+00  3.18313038E-03  7.85717897E+00
  18   18   12     F    9   --   8.58344696E+01  9.80211000E+00 -9.98250228E-03  7.85604178E+00
  19   19   13     F    9   --   8.48089072E+01  9.83179576E+00  1.33185140E-01  7.84141704E+00
  20   20   14     F    9   --   7.91538086E+01  9.78665352E+00 -9.84329555E-03  7.83546613E+00
  21   21   15     F    9   --   8.57081062E+01  9.81634941E+00  5.78113948E-02  7.84221394E+00
  22   22   16     F    9   --   7.91608688E+01  9.79272078E+00 -6.19573897E-03  7.83546948E+00
  23   23   17     F    9   --   8.74369844E+01  9.81993909E+00 -1.66014640E-02  7.85720227E+00
  24   24   18     F    9   --   8.58472923E+01  9.79367228E+00 -3.15474406E-02  7.85604245E+00
  25   25   19     F    9   --   8.18618824E+01  9.72564604E+00  2.01562992E-02  7.73365316E+00
  26   26   20     F    9   --   8.66499379E+01  9.68854832E+00  7.85009424E-02  7.74105874E+00
  27   27   21     F    9   --   8.50871587E+01  9.81207423E+00 -1.44169631E-02  7.84164898E+00
  28   28   22     F    9   --   8.25178766E+01  9.79758526E+00  1.07829520E-02  7.83722991E+00
  29   29   8      F    9   --   8.50252476E+01  9.79123889E+00  4.33813781E-03  7.83992164E+00
  30   30   7      F    9   --   8.27938279E+01  9.79468879E+00 -1.39732028E-02  7.84173775E+00
  31   31   10     F    9   --   8.48955950E+01  9.93734746E+00  6.26059713E-02  7.84155315E+00
  32   32   9      F    9   --   9.06241815E+01  9.84982083E+00 -2.01841312E-02  7.85483509E+00
  33   33   12     F    9   --   8.58344696E+01  9.80211000E+00 -9.98250228E-03  7.85604178E+00
  34   34   11     F    9   --   8.74061223E+01  9.81830114E+00  3.18313038E-03  7.85717897E+00
  35   35   14     F    9   --   7.91538086E+01  9.78665352E+00 -9.84329555E-03  7.83546613E+00
  36   36   13     F    9   --   8.48089072E+01  9.83179576E+00  1.33185140E-01  7.84141704E+00
  37   37   16     F    9   --   7.91608688E+01  9.79272078E+00 -6.19573897E-03  7.83546948E+00
  38   38   15     F    9   --   8.57081062E+01  9.81634941E+00  5.78113948E-02  7.84221394E+00
  39   39   18     F    9   --   8.58472923E+01  9.79367228E+00 -3.15474406E-02  7.85604245E+00
  40   40   17     F    9   --   8.74369844E+01  9.81993909E+00 -1.66014640E-02  7.85720227E+00
  41   41   20     F    9   --   8.66499379E+01  9.68854832E+00  7.85009424E-02  7.74105874E+00
  42   42   19     F    9   --   8.18618824E+01  9.72564604E+00  2.01562992E-02  7.73365316E+00
  43   43   22     F    9   --   8.25178766E+01  9.79758526E+00  1.07829520E-02  7.83722991E+00
  44   44   21     F    9   --   8.50871587E+01  9.81207423E+00 -1.44169631E-02  7.84164898E+00
  45   45   23     Ag   47  --   1.24945060E+02  4.49394117E+01 -5.82278309E-02  1.81757330E+01
  46   46   24     Ag   47  --   1.25873362E+02  4.45524666E+01  1.16256759E-01  1.81797569E+01
  47   47   25     Ag   47  --   1.24929098E+02  4.59822423E+01  1.19928178E-01  1.81758312E+01
  48   48   26     Ag   47  --   1.25882334E+02  4.45154728E+01 -4.33365746E-02  1.81798072E+01
  49   49   27     Ag   47  --   1.28056608E+02  4.49141742E+01  9.94744170E-02  1.83399248E+01
  50   50   28     Ag   47  --   1.28045640E+02  4.47880874E+01  1.80169321E-02  1.83397152E+01
  51   51   29     Ag   47  --   1.27508808E+02  4.45050753E+01 -2.10989984E-01  1.83035570E+01
  52   52   30     Ag   47  --   1.29562113E+02  4.43868234E+01 -2.90902456E-01  1.83109349E+01
  53   53   24     Ag   47  --   1.25873362E+02  4.45524666E+01  1.16256759E-01  1.81797569E+01
  54   54   23     Ag   47  --   1.24945060E+02  4.49394117E+01 -5.82278308E-02  1.81757330E+01
  55   55   26     Ag   47  --   1.25882334E+02  4.45154728E+01 -4.33365746E-02  1.81798072E+01
  56   56   25     Ag   47  --   1.24929098E+02  4.59822423E+01  1.19928178E-01  1.81758312E+01
  57   57   28     Ag   47  --   1.28045640E+02  4.47880874E+01  1.80169321E-02  1.83397152E+01
  58   58   27     Ag   47  --   1.28056608E+02  4.49141742E+01  9.94744169E-02  1.83399248E+01
  59   59   30     Ag   47  --   1.29562113E+02  4.43868234E+01 -2.90902456E-01  1.83109349E+01
  60   60   29     Ag   47  --   1.27508808E+02  4.45050753E+01 -2.10989984E-01  1.83035570E+01
------------------------------------------------------------------------------------------------
  Sum                            5.10598645E+03  1.08802222E+03 -1.07012454E-11  5.76000024E+02
```

critic2 took 9.8 s, reading the grids included, with 16 threads (Intel(R) Xeon(R) Processor @ 2.80GHz).

The basins hold 576.000 of the cell's 576 valence electrons, and fill 756.63 of its 756.63 Å³. An atom's charge is the valence count that the calculation gives it, less the electrons N in its basin. Its radius is that of a sphere of the basin's volume.

| Site | Atoms | Fractional position | Valence | N | Charge (e) | Volume (Å³) | Radius (Å) |
| --- | --- | --- | --- | --- | --- | --- | --- |
| Ag1 | 2 | 0.395 0.540 0.089 | 19 | 18.176 | +0.824 | 18.51 | 1.64 |
| Ag2 | 2 | 0.560 0.052 0.412 | 19 | 18.180 | +0.820 | 18.65 | 1.65 |
| Ag3 | 2 | 0.395 0.008 0.089 | 19 | 18.176 | +0.824 | 18.51 | 1.64 |
| Ag4 | 2 | 0.560 0.495 0.412 | 19 | 18.180 | +0.820 | 18.65 | 1.65 |
| Ag5 | 2 | 0.483 0.524 0.251 | 19 | 18.340 | +0.660 | 18.98 | 1.65 |
| Ag6 | 2 | 0.483 0.023 0.251 | 19 | 18.340 | +0.660 | 18.97 | 1.65 |
| Ag7 | 2 | 0.036 0.274 0.301 | 19 | 18.304 | +0.696 | 18.89 | 1.65 |
| Ag8 | 2 | 0.928 0.774 0.201 | 19 | 18.311 | +0.689 | 19.20 | 1.66 |
| B1 | 2 | 0.855 0.274 0.174 | 3 | 0.521 | +2.479 | 1.08 | 0.64 |
| B2 | 2 | 0.119 0.773 0.328 | 3 | 0.521 | +2.479 | 1.08 | 0.64 |
| B3 | 2 | 0.031 0.274 0.987 | 3 | 0.494 | +2.506 | 1.02 | 0.62 |
| B4 | 2 | 0.059 0.773 0.497 | 3 | 0.494 | +2.506 | 1.02 | 0.62 |
| O1 | 2 | 0.254 0.773 0.272 | 6 | 7.324 | -1.324 | 11.49 | 1.40 |
| O2 | 2 | 0.710 0.274 0.229 | 6 | 7.328 | -1.328 | 11.49 | 1.40 |
| F1 | 2 | 0.339 0.773 0.373 | 7 | 7.842 | -0.842 | 12.27 | 1.43 |
| F2 | 2 | 0.646 0.273 0.128 | 7 | 7.840 | -0.840 | 12.60 | 1.44 |
| F3 | 2 | 0.063 0.273 0.447 | 7 | 7.855 | -0.855 | 13.43 | 1.47 |
| F4 | 2 | 0.879 0.620 0.044 | 7 | 7.842 | -0.842 | 12.58 | 1.44 |
| F5 | 2 | 0.936 0.616 0.337 | 7 | 7.857 | -0.857 | 12.95 | 1.46 |
| F6 | 2 | 0.041 0.117 0.166 | 7 | 7.856 | -0.856 | 12.72 | 1.45 |
| F7 | 2 | 0.879 0.929 0.044 | 7 | 7.841 | -0.841 | 12.57 | 1.44 |
| F8 | 2 | 0.244 0.619 0.490 | 7 | 7.835 | -0.835 | 11.73 | 1.41 |
| F9 | 2 | 0.715 0.274 0.992 | 7 | 7.842 | -0.842 | 12.70 | 1.45 |
| F10 | 2 | 0.244 0.927 0.490 | 7 | 7.835 | -0.835 | 11.73 | 1.41 |
| F11 | 2 | 0.936 0.931 0.337 | 7 | 7.857 | -0.857 | 12.96 | 1.46 |
| F12 | 2 | 0.040 0.430 0.166 | 7 | 7.856 | -0.856 | 12.72 | 1.45 |
| F13 | 2 | 0.482 0.273 0.344 | 7 | 7.734 | -0.734 | 12.13 | 1.43 |
| F14 | 2 | 0.499 0.774 0.154 | 7 | 7.741 | -0.741 | 12.84 | 1.45 |
| F15 | 2 | 0.832 0.773 0.456 | 7 | 7.842 | -0.842 | 12.61 | 1.44 |
| F16 | 2 | 0.161 0.274 0.041 | 7 | 7.837 | -0.837 | 12.23 | 1.43 |

For an error bar the charges were found again in r²SCAN with lighter settings: 500 eV, a 3×2×1 mesh, a grid of 54×90×288 points and no rVV10.

```
* Integrated atomic properties
# Integrable properties 1 to 4
# Id   cp   ncp   Name  Z   mult     Volume            Pop             Lap          electrons
  1    1    1      B    5   --   7.36712452E+00  2.52300486E+00 -4.34982975E-02  5.29095611E-01
  2    2    2      B    5   --   7.40072191E+00  2.50410500E+00  6.56903584E-02  5.29311948E-01
  3    3    3      B    5   --   7.00568122E+00  2.48720548E+00  6.51788243E-02  5.03294807E-01
  4    4    4      B    5   --   6.96495763E+00  2.49579015E+00  2.87075444E-02  5.02785280E-01
  5    5    2      B    5   --   7.40072191E+00  2.50410500E+00  6.56903584E-02  5.29311948E-01
  6    6    1      B    5   --   7.36712452E+00  2.52300486E+00 -4.34982975E-02  5.29095611E-01
  7    7    4      B    5   --   6.96495763E+00  2.49579015E+00  2.87075444E-02  5.02785280E-01
  8    8    3      B    5   --   7.00568122E+00  2.48720548E+00  6.51788243E-02  5.03294807E-01
  9    9    5      O    8   --   7.72782976E+01  9.22773072E+00 -1.85745219E-01  7.32233756E+00
  10   10   6      O    8   --   7.72526290E+01  9.27179796E+00  5.39947626E-02  7.32650142E+00
  11   11   6      O    8   --   7.72526290E+01  9.27179796E+00  5.39947626E-02  7.32650142E+00
  12   12   5      O    8   --   7.72782976E+01  9.22773072E+00 -1.85745219E-01  7.32233756E+00
  13   13   7      F    9   --   8.26994554E+01  9.73154874E+00 -6.08633526E-02  7.84010128E+00
  14   14   8      F    9   --   8.50029266E+01  9.80723817E+00  2.14412830E-02  7.83878098E+00
  15   15   9      F    9   --   9.06207543E+01  9.70821260E+00  1.36524618E-01  7.85078646E+00
  16   16   10     F    9   --   8.47121277E+01  9.77220486E+00  1.72520500E-01  7.83889088E+00
  17   17   11     F    9   --   8.73943490E+01  9.74313982E+00  1.63386121E-01  7.85481338E+00
  18   18   12     F    9   --   8.59126627E+01  9.82802950E+00  1.22340336E-01  7.85419268E+00
  19   19   13     F    9   --   8.46396658E+01  9.70381584E+00 -5.47004403E-03  7.83895061E+00
  20   20   14     F    9   --   7.91443374E+01  9.87428683E+00  1.13205658E-02  7.83388447E+00
  21   21   15     F    9   --   8.55323822E+01  9.71747184E+00 -4.56597731E-02  7.83799646E+00
  22   22   16     F    9   --   7.91563879E+01  9.77001262E+00 -6.93159928E-02  7.83380792E+00
  23   23   17     F    9   --   8.74286426E+01  9.81713648E+00 -8.09544082E-02  7.85496641E+00
  24   24   18     F    9   --   8.59363027E+01  9.96029171E+00 -1.10245574E-01  7.85412478E+00
  25   25   19     F    9   --   8.15903195E+01  9.74315983E+00 -2.55428224E-01  7.73465564E+00
  26   26   20     F    9   --   8.63629597E+01  9.65887713E+00  1.81539675E-01  7.74147712E+00
  27   27   21     F    9   --   8.49832073E+01  9.79214089E+00  1.52921655E-01  7.83875933E+00
  28   28   22     F    9   --   8.22826108E+01  9.80633967E+00 -1.12299148E-01  7.83414625E+00
  29   29   8      F    9   --   8.50029266E+01  9.80723817E+00  2.14412830E-02  7.83878098E+00
  30   30   7      F    9   --   8.26994554E+01  9.73154874E+00 -6.08633526E-02  7.84010128E+00
  31   31   10     F    9   --   8.47121277E+01  9.77220486E+00  1.72520500E-01  7.83889088E+00
  32   32   9      F    9   --   9.06207543E+01  9.70821260E+00  1.36524618E-01  7.85078646E+00
  33   33   12     F    9   --   8.59126627E+01  9.82802950E+00  1.22340336E-01  7.85419268E+00
  34   34   11     F    9   --   8.73943490E+01  9.74313982E+00  1.63386121E-01  7.85481338E+00
  35   35   14     F    9   --   7.91443374E+01  9.87428683E+00  1.13205658E-02  7.83388447E+00
  36   36   13     F    9   --   8.46396658E+01  9.70381584E+00 -5.47004404E-03  7.83895061E+00
  37   37   16     F    9   --   7.91563879E+01  9.77001262E+00 -6.93159928E-02  7.83380792E+00
  38   38   15     F    9   --   8.55323822E+01  9.71747184E+00 -4.56597731E-02  7.83799646E+00
  39   39   18     F    9   --   8.59363027E+01  9.96029171E+00 -1.10245574E-01  7.85412478E+00
  40   40   17     F    9   --   8.74286426E+01  9.81713648E+00 -8.09544082E-02  7.85496641E+00
  41   41   20     F    9   --   8.63629597E+01  9.65887713E+00  1.81539675E-01  7.74147712E+00
  42   42   19     F    9   --   8.15903195E+01  9.74315983E+00 -2.55428224E-01  7.73465564E+00
  43   43   22     F    9   --   8.22826108E+01  9.80633967E+00 -1.12299148E-01  7.83414625E+00
  44   44   21     F    9   --   8.49832073E+01  9.79214089E+00  1.52921655E-01  7.83875933E+00
  45   45   23     Ag   47  --   1.25244513E+02  4.36218667E+01 -8.64657837E-01  1.81764461E+01
  46   46   24     Ag   47  --   1.26083490E+02  4.42010361E+01 -2.27780932E-01  1.81806785E+01
  47   47   25     Ag   47  --   1.25219386E+02  4.39775706E+01 -8.57115814E-01  1.81764628E+01
  48   48   26     Ag   47  --   1.26087439E+02  4.37745456E+01 -9.19515289E-01  1.81806438E+01
  49   49   27     Ag   47  --   1.28041247E+02  5.23489930E+01  1.08505842E+00  1.83386023E+01
  50   50   28     Ag   47  --   1.28032097E+02  5.64672758E+01  1.07542669E+00  1.83384059E+01
  51   51   29     Ag   47  --   1.27680139E+02  4.44574769E+01 -5.18822906E-02  1.83032810E+01
  52   52   30     Ag   47  --   1.29936408E+02  4.51628608E+01  5.54380836E-01  1.83118049E+01
  53   53   24     Ag   47  --   1.26083490E+02  4.42010361E+01 -2.27780932E-01  1.81806785E+01
  54   54   23     Ag   47  --   1.25244513E+02  4.36218667E+01 -8.64657836E-01  1.81764461E+01
  55   55   26     Ag   47  --   1.26087439E+02  4.37745456E+01 -9.19515290E-01  1.81806438E+01
  56   56   25     Ag   47  --   1.25219386E+02  4.39775706E+01 -8.57115814E-01  1.81764628E+01
  57   57   28     Ag   47  --   1.28032097E+02  5.64672758E+01  1.07542669E+00  1.83384059E+01
  58   58   27     Ag   47  --   1.28041247E+02  5.23489930E+01  1.08505842E+00  1.83386023E+01
  59   59   30     Ag   47  --   1.29936408E+02  4.51628608E+01  5.54380836E-01  1.83118049E+01
  60   60   29     Ag   47  --   1.27680139E+02  4.44574769E+01 -5.18822905E-02  1.83032810E+01
------------------------------------------------------------------------------------------------
  Sum                            5.10598645E+03  1.11791033E+03 -8.72112799E-12  5.75999973E+02
```

critic2 took 4.4 s, reading the grids included, with 16 threads (Intel(R) Xeon(R) Processor).

Then they were found with those settings in the hybrid HSE06.

```
       N       E                     dE             d eps       ncg     rms          rms(c)
DAV:   1    -0.293755606772E+03   -0.29376E+03   -0.51373E+00  3284   0.101E+01    0.156E+00
DAV:   2    -0.293821765730E+03   -0.66159E-01   -0.53984E-01  3904   0.368E+00    0.125E+00
DAV:   3    -0.293804793251E+03    0.16972E-01   -0.59413E-02  3444   0.118E+00    0.800E-01
DAV:   4    -0.293797508727E+03    0.72845E-02   -0.14798E-02  2560   0.610E-01    0.534E-01
DAV:   5    -0.293795007653E+03    0.25011E-02   -0.53933E-03  1652   0.289E-01    0.387E-01
DAV:   6    -0.293794092147E+03    0.91551E-03   -0.29166E-03  1400   0.191E-01    0.288E-01
DAV:   7    -0.293793750679E+03    0.34147E-03   -0.14442E-03  1272   0.210E-01    0.218E-01
DAV:   8    -0.293793653029E+03    0.97650E-04   -0.14110E-03  1268   0.184E-01    0.163E-01
DAV:   9    -0.293793701524E+03   -0.48495E-04   -0.11872E-03  1252   0.176E-01    0.124E-01
DAV:  10    -0.293793783874E+03   -0.82350E-04   -0.94618E-04  1248   0.162E-01    0.928E-02
DAV:  11    -0.293793877783E+03   -0.93909E-04   -0.74905E-04  1244   0.133E-01    0.717E-02
DAV:  12    -0.293793952013E+03   -0.74230E-04   -0.52831E-04  1228   0.128E-01    0.543E-02
DAV:  13    -0.293794011805E+03   -0.59792E-04   -0.39454E-04  1224   0.938E-02    0.427E-02
DAV:  14    -0.293794052426E+03   -0.40621E-04   -0.26300E-04  1224   0.925E-02
   1 F= -.29379405E+03 E0= -.29379405E+03  d E =-.739067E-58
```

```
* Integrated atomic properties
# Integrable properties 1 to 4
# Id   cp   ncp   Name  Z   mult     Volume            Pop             Lap          electrons
  1    1    1      B    5   --   7.57391910E+00  2.54149180E+00 -4.63042971E-02  5.47527672E-01
  2    2    2      B    5   --   7.60794871E+00  2.52253909E+00  6.12905781E-02  5.47704898E-01
  3    3    3      B    5   --   7.19608509E+00  2.50496998E+00  6.37088383E-02  5.20940379E-01
  4    4    4      B    5   --   7.15774992E+00  2.51372401E+00  2.56226341E-02  5.20607372E-01
  5    5    2      B    5   --   7.60794866E+00  2.52253908E+00  6.12905775E-02  5.47704897E-01
  6    6    1      B    5   --   7.57391909E+00  2.54149180E+00 -4.63042995E-02  5.47527673E-01
  7    7    4      B    5   --   7.15774994E+00  2.51372402E+00  2.56226346E-02  5.20607371E-01
  8    8    3      B    5   --   7.19608509E+00  2.50496998E+00  6.37088376E-02  5.20940379E-01
  9    9    5      O    8   --   7.76605767E+01  9.23704444E+00 -1.84251160E-01  7.33151560E+00
  10   10   6      O    8   --   7.76137335E+01  9.28079572E+00  6.41532886E-02  7.33536910E+00
  11   11   6      O    8   --   7.76137337E+01  9.28079571E+00  6.41532200E-02  7.33536913E+00
  12   12   5      O    8   --   7.76605771E+01  9.23704443E+00 -1.84251042E-01  7.33151564E+00
  13   13   7      F    9   --   8.28703499E+01  9.73256461E+00 -6.22908934E-02  7.84100876E+00
  14   14   8      F    9   --   8.51976223E+01  9.80834210E+00  3.25884142E-02  7.83973189E+00
  15   15   9      F    9   --   9.11422650E+01  9.70870591E+00  1.05049176E-01  7.85110346E+00
  16   16   10     F    9   --   8.49798407E+01  9.77204799E+00  1.76195014E-01  7.83838653E+00
  17   17   11     F    9   --   8.78569358E+01  9.74457317E+00  1.55531599E-01  7.85641840E+00
  18   18   12     F    9   --   8.63204701E+01  9.82946670E+00  1.25172561E-01  7.85573508E+00
  19   19   13     F    9   --   8.49051800E+01  9.70369235E+00  7.35235184E-03  7.83845455E+00
  20   20   14     F    9   --   7.92631761E+01  9.87404948E+00  9.07765787E-03  7.83323484E+00
  21   21   15     F    9   --   8.58268076E+01  9.71782321E+00 -4.74729914E-02  7.83788951E+00
  22   22   16     F    9   --   7.92754293E+01  9.76979228E+00 -6.82056788E-02  7.83313660E+00
  23   23   17     F    9   --   8.78928496E+01  9.81858580E+00 -1.09627931E-01  7.85661979E+00
  24   24   18     F    9   --   8.63427616E+01  9.96166892E+00 -1.31657277E-01  7.85566525E+00
  25   25   19     F    9   --   8.21439140E+01  9.75972412E+00 -2.82699088E-01  7.75119716E+00
  26   26   20     F    9   --   8.70349818E+01  9.67591339E+00  1.92248641E-01  7.75837726E+00
  27   27   21     F    9   --   8.51218981E+01  9.79157434E+00  1.56598901E-01  7.83776540E+00
  28   28   22     F    9   --   8.23458567E+01  9.80577420E+00 -1.19600046E-01  7.83312882E+00
  29   29   8      F    9   --   8.51976227E+01  9.80834209E+00  3.25884202E-02  7.83973192E+00
  30   30   7      F    9   --   8.28703500E+01  9.73256461E+00 -6.22908874E-02  7.84100877E+00
  31   31   10     F    9   --   8.49798404E+01  9.77204799E+00  1.76194967E-01  7.83838652E+00
  32   32   9      F    9   --   9.11422647E+01  9.70870592E+00  1.05049215E-01  7.85110345E+00
  33   33   12     F    9   --   8.63204705E+01  9.82946670E+00  1.25172576E-01  7.85573512E+00
  34   34   11     F    9   --   8.78569361E+01  9.74457317E+00  1.55531597E-01  7.85641843E+00
  35   35   14     F    9   --   7.92631760E+01  9.87404948E+00  9.07764669E-03  7.83323483E+00
  36   36   13     F    9   --   8.49051800E+01  9.70369235E+00  7.35231663E-03  7.83845456E+00
  37   37   16     F    9   --   7.92754291E+01  9.76979229E+00 -6.82056845E-02  7.83313658E+00
  38   38   15     F    9   --   8.58268077E+01  9.71782320E+00 -4.74729977E-02  7.83788952E+00
  39   39   18     F    9   --   8.63427618E+01  9.96166892E+00 -1.31657266E-01  7.85566528E+00
  40   40   17     F    9   --   8.78928500E+01  9.81858580E+00 -1.09627917E-01  7.85661983E+00
  41   41   20     F    9   --   8.70349820E+01  9.67591339E+00  1.92248531E-01  7.75837728E+00
  42   42   19     F    9   --   8.21439140E+01  9.75972412E+00 -2.82699233E-01  7.75119716E+00
  43   43   22     F    9   --   8.23458565E+01  9.80577420E+00 -1.19600028E-01  7.83312882E+00
  44   44   21     F    9   --   8.51218978E+01  9.79157434E+00  1.56598885E-01  7.83776538E+00
  45   45   23     Ag   47  --   1.24342860E+02  4.36053138E+01 -8.16426108E-01  1.81600626E+01
  46   46   24     Ag   47  --   1.25178901E+02  4.41836734E+01 -2.18221745E-01  1.81635646E+01
  47   47   25     Ag   47  --   1.24317047E+02  4.39610434E+01 -8.35720124E-01  1.81600545E+01
  48   48   26     Ag   47  --   1.25184151E+02  4.37571397E+01 -8.76170650E-01  1.81635451E+01
  49   49   27     Ag   47  --   1.27383928E+02  5.23362787E+01  1.03427186E+00  1.83264153E+01
  50   50   28     Ag   47  --   1.27372907E+02  5.64545143E+01  1.05260107E+00  1.83261755E+01
  51   51   29     Ag   47  --   1.26818578E+02  4.44384146E+01  7.77929586E-03  1.82849862E+01
  52   52   30     Ag   47  --   1.29064499E+02  4.51440175E+01  5.29406279E-01  1.82936643E+01
  53   53   24     Ag   47  --   1.25178900E+02  4.41836734E+01 -2.18221300E-01  1.81635646E+01
  54   54   23     Ag   47  --   1.24342860E+02  4.36053138E+01 -8.16426407E-01  1.81600626E+01
  55   55   26     Ag   47  --   1.25184151E+02  4.37571397E+01 -8.76170382E-01  1.81635450E+01
  56   56   25     Ag   47  --   1.24317047E+02  4.39610434E+01 -8.35720563E-01  1.81600545E+01
  57   57   28     Ag   47  --   1.27372908E+02  5.64545143E+01  1.05260105E+00  1.83261756E+01
  58   58   27     Ag   47  --   1.27383928E+02  5.23362787E+01  1.03427186E+00  1.83264153E+01
  59   59   30     Ag   47  --   1.29064499E+02  4.51440175E+01  5.29405971E-01  1.82936644E+01
  60   60   29     Ag   47  --   1.26818578E+02  4.44384146E+01  7.77953332E-03  1.82849862E+01
------------------------------------------------------------------------------------------------
  Sum                            5.10598645E+03  1.11791052E+03  7.12026358E-12  5.75999973E+02
```

The error bar is the root of the sum of the squares of the two changes in each element's mean. It covers the settings and the choice between these two functionals, and not the choice of how to divide space.

| Element | First run (e) | Lighter settings (e) | HSE06 (e) | ± |
| --- | --- | --- | --- | --- |
| Ag | +0.749 | +0.749 | +0.765 | 0.016 |
| B | +2.492 | +2.484 | +2.466 | 0.020 |
| O | -1.326 | -1.324 | -1.333 | 0.009 |
| F | -0.832 | -0.830 | -0.832 | 0.003 |

Hirshfeld's rule divides space otherwise. It shares the density at each point among the atoms in proportion to their free, neutral densities, and usually gives smaller charges. Here it was applied to the smooth valence density of the first run.

```
* Integrated atomic properties
# Integrable properties 1 to 4
# Id   cp   ncp   Name  Z   mult     Volume            Pop             Lap          electrons
  1    1    1      B    5   --   6.78726632E+01  4.77607531E+00  6.37863872E+00  2.81077751E+00
  2    2    2      B    5   --   6.77815765E+01  4.77741009E+00  6.38719865E+00  2.81121720E+00
  3    3    3      B    5   --   6.86305015E+01  4.74160531E+00  7.08970509E+00  2.77324068E+00
  4    4    4      B    5   --   6.83265451E+01  4.74039762E+00  7.09514913E+00  2.77359005E+00
  5    5    2      B    5   --   6.77815765E+01  4.77741009E+00  6.38719865E+00  2.81121720E+00
  6    6    1      B    5   --   6.78726632E+01  4.77607531E+00  6.37863872E+00  2.81077751E+00
  7    7    4      B    5   --   6.83265451E+01  4.74039762E+00  7.09514913E+00  2.77359005E+00
  8    8    3      B    5   --   6.86305015E+01  4.74160531E+00  7.08970509E+00  2.77324068E+00
  9    9    5      O    8   --   5.13800489E+01  8.28824120E+00 -2.17344431E+00  6.29984096E+00
  10   10   6      O    8   --   5.13934127E+01  8.25669676E+00 -2.16855907E+00  6.30168383E+00
  11   11   6      O    8   --   5.13934127E+01  8.25669676E+00 -2.16855907E+00  6.30168383E+00
  12   12   5      O    8   --   5.13800489E+01  8.28824120E+00 -2.17344431E+00  6.29984096E+00
  13   13   7      F    9   --   5.82697268E+01  9.10876220E+00 -2.40005806E+00  7.15082237E+00
  14   14   8      F    9   --   5.94065341E+01  9.10487839E+00 -2.39990920E+00  7.14852879E+00
  15   15   9      F    9   --   6.31291251E+01  9.16400966E+00 -2.32741460E+00  7.16365856E+00
  16   16   10     F    9   --   5.95801048E+01  9.24742445E+00 -2.38718233E+00  7.14611676E+00
  17   17   11     F    9   --   6.04167419E+01  9.12923379E+00 -2.40172002E+00  7.16322478E+00
  18   18   12     F    9   --   5.94416584E+01  9.11063532E+00 -2.42156101E+00  7.15967526E+00
  19   19   13     F    9   --   5.95381693E+01  9.14189826E+00 -2.37986497E+00  7.14601107E+00
  20   20   14     F    9   --   5.67016848E+01  9.10036091E+00 -2.37744922E+00  7.14360358E+00
  21   21   15     F    9   --   6.11783490E+01  9.13160299E+00 -2.32042107E+00  7.15177793E+00
  22   22   16     F    9   --   5.67055362E+01  9.10644702E+00 -2.37782405E+00  7.14362594E+00
  23   23   17     F    9   --   6.04369180E+01  9.13092716E+00 -2.40163597E+00  7.16330485E+00
  24   24   18     F    9   --   5.94518085E+01  9.10222902E+00 -2.42102168E+00  7.15970588E+00
  25   25   19     F    9   --   5.81785379E+01  9.26569725E+00 -1.82593581E+00  7.27360300E+00
  26   26   20     F    9   --   6.05393885E+01  9.23552515E+00 -1.78362069E+00  7.28795297E+00
  27   27   21     F    9   --   6.04015281E+01  9.12327797E+00 -2.34381126E+00  7.14682153E+00
  28   28   22     F    9   --   5.89725654E+01  9.10586615E+00 -2.36540341E+00  7.13957268E+00
  29   29   8      F    9   --   5.94065341E+01  9.10487839E+00 -2.39990920E+00  7.14852879E+00
  30   30   7      F    9   --   5.82697268E+01  9.10876220E+00 -2.40005806E+00  7.15082237E+00
  31   31   10     F    9   --   5.95801048E+01  9.24742445E+00 -2.38718233E+00  7.14611676E+00
  32   32   9      F    9   --   6.31291251E+01  9.16400966E+00 -2.32741460E+00  7.16365856E+00
  33   33   12     F    9   --   5.94416584E+01  9.11063532E+00 -2.42156101E+00  7.15967526E+00
  34   34   11     F    9   --   6.04167419E+01  9.12923379E+00 -2.40172002E+00  7.16322478E+00
  35   35   14     F    9   --   5.67016848E+01  9.10036091E+00 -2.37744922E+00  7.14360358E+00
  36   36   13     F    9   --   5.95381693E+01  9.14189826E+00 -2.37986497E+00  7.14601107E+00
  37   37   16     F    9   --   5.67055362E+01  9.10644702E+00 -2.37782405E+00  7.14362594E+00
  38   38   15     F    9   --   6.11783490E+01  9.13160299E+00 -2.32042107E+00  7.15177793E+00
  39   39   18     F    9   --   5.94518085E+01  9.10222902E+00 -2.42102168E+00  7.15970588E+00
  40   40   17     F    9   --   6.04369180E+01  9.13092716E+00 -2.40163597E+00  7.16330485E+00
  41   41   20     F    9   --   6.05393885E+01  9.23552515E+00 -1.78362069E+00  7.28795297E+00
  42   42   19     F    9   --   5.81785379E+01  9.26569725E+00 -1.82593581E+00  7.27360300E+00
  43   43   22     F    9   --   5.89725654E+01  9.10586615E+00 -2.36540341E+00  7.13957268E+00
  44   44   21     F    9   --   6.04015281E+01  9.12327797E+00 -2.34381126E+00  7.14682153E+00
  45   45   23     Ag   47  --   1.59219858E+02  4.54338364E+01  2.22132819E+00  1.86699507E+01
  46   46   24     Ag   47  --   1.58288023E+02  4.50388305E+01  2.19020724E+00  1.86659295E+01
  47   47   25     Ag   47  --   1.59178410E+02  4.64766329E+01  2.22024715E+00  1.86700138E+01
  48   48   26     Ag   47  --   1.58288541E+02  4.50018481E+01  2.19009284E+00  1.86659919E+01
  49   49   27     Ag   47  --   1.44846344E+02  4.52959444E+01  1.24303547E+00  1.87213726E+01
  50   50   28     Ag   47  --   1.44855942E+02  4.51699408E+01  1.24395355E+00  1.87212461E+01
  51   51   29     Ag   47  --   1.49426098E+02  4.49134801E+01  1.52328891E+00  1.87117929E+01
  52   52   30     Ag   47  --   1.51156882E+02  4.47913969E+01  1.49399180E+00  1.87153582E+01
  53   53   24     Ag   47  --   1.58288023E+02  4.50388305E+01  2.19020724E+00  1.86659295E+01
  54   54   23     Ag   47  --   1.59219858E+02  4.54338364E+01  2.22132819E+00  1.86699507E+01
  55   55   26     Ag   47  --   1.58288541E+02  4.50018481E+01  2.19009284E+00  1.86659919E+01
  56   56   25     Ag   47  --   1.59178410E+02  4.64766329E+01  2.22024715E+00  1.86700138E+01
  57   57   28     Ag   47  --   1.44855942E+02  4.51699408E+01  1.24395355E+00  1.87212461E+01
  58   58   27     Ag   47  --   1.44846344E+02  4.52959444E+01  1.24303547E+00  1.87213726E+01
  59   59   30     Ag   47  --   1.51156882E+02  4.47913969E+01  1.49399180E+00  1.87153582E+01
  60   60   29     Ag   47  --   1.49426098E+02  4.49134801E+01  1.52328891E+00  1.87117929E+01
------------------------------------------------------------------------------------------------
  Sum                            5.10598645E+03  1.08802222E+03 -2.58792987E-12  5.76000024E+02
```

critic2 took 16.2 s, reading the grids included, with 16 threads (Intel(R) Xeon(R) Processor @ 2.80GHz).

| Element | Valence | Mean N | Hirshfeld charge (e) | Bader charge (e) |
| --- | --- | --- | --- | --- |
| Ag | 19 | 18.693 | +0.307 | +0.749 |
| B | 3 | 2.792 | +0.208 | +2.492 |
| O | 6 | 6.301 | -0.301 | -1.326 |
| F | 7 | 7.168 | -0.168 | -0.832 |

The nominal charges are oxidation states that were assumed with the composition, and not calculated, so they need not be this structure's. Against them the mean Bader charges are Ag +0.75 for +1 (75%), B +2.49 for +3 (83%), O -1.33 for -2 (66%) and F -0.83 for -1 (83%).

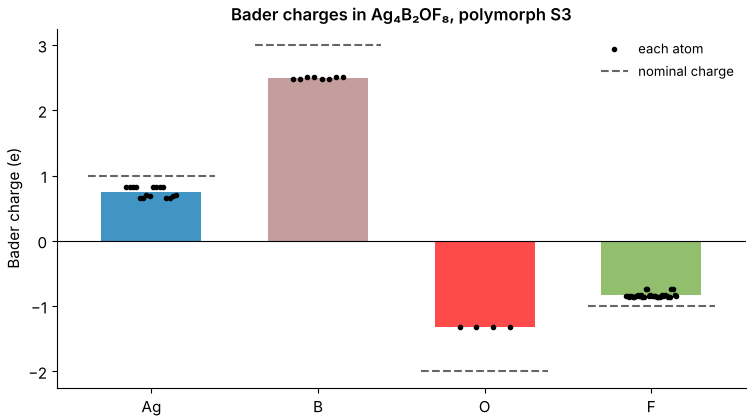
The Bader charge of each atom (dots) and each element's mean (bars), with the assumed nominal charges (dashed).

Neighbours are pairs with no third atom in the sphere that they span, and within 1.2 times either atom's nearest distance, with each distance scaled by the two covalent radii. A contact with under a fifth of the density of the densest one between the same elements is left out, as is one whose line dips twice. Along each pair's straight line the density of all electrons was interpolated, and its least value found. That lies close to the bond critical point of an unbent bond. It is low where closed shells touch, and higher where electrons are shared. Its place divides the distance into two radii.

| Pair | Distance (Å) | In the cell | Least density (e/Å³) | First radius (Å) | Second radius (Å) |
| --- | --- | --- | --- | --- | --- |
| B1–O2 | 1.410 | 2 | 1.324 | 0.47 | 0.94 |
| B2–O1 | 1.416 | 2 | 1.305 | 0.47 | 0.95 |
| B4–F15 | 1.388 | 2 | 1.188 | 0.46 | 0.93 |
| B3–F16 | 1.393 | 2 | 1.167 | 0.46 | 0.93 |
| B3–F9 | 1.401 | 2 | 1.151 | 0.46 | 0.94 |
| B4–F10 | 1.406 | 2 | 1.128 | 0.46 | 0.94 |
| B4–F8 | 1.406 | 2 | 1.128 | 0.46 | 0.94 |
| B3–F7 | 1.407 | 2 | 1.126 | 0.46 | 0.94 |
| B3–F4 | 1.407 | 2 | 1.127 | 0.46 | 0.94 |
| B4–F3 | 1.413 | 2 | 1.112 | 0.47 | 0.95 |
| B1–F2 | 1.427 | 2 | 1.054 | 0.47 | 0.96 |
| B2–F1 | 1.428 | 2 | 1.054 | 0.47 | 0.96 |
| B1–F6 | 1.429 | 2 | 1.049 | 0.47 | 0.96 |
| B1–F12 | 1.429 | 2 | 1.049 | 0.47 | 0.96 |
| B2–F11 | 1.429 | 2 | 1.050 | 0.47 | 0.96 |
| B2–F5 | 1.429 | 2 | 1.050 | 0.47 | 0.96 |
| Ag5–O2 | 2.159 | 2 | 0.512 | 1.12 | 1.04 |
| Ag5–O1 | 2.159 | 2 | 0.512 | 1.12 | 1.04 |
| Ag6–O2 | 2.159 | 2 | 0.511 | 1.12 | 1.04 |
| Ag6–O1 | 2.160 | 2 | 0.511 | 1.12 | 1.04 |
| Ag8–O1 | 2.205 | 2 | 0.464 | 1.15 | 1.06 |
| Ag7–O2 | 2.221 | 2 | 0.447 | 1.15 | 1.07 |
| Ag8–F14 | 2.196 | 2 | 0.412 | 1.16 | 1.03 |
| Ag7–F13 | 2.224 | 2 | 0.384 | 1.18 | 1.05 |
| Ag4–F13 | 2.292 | 2 | 0.330 | 1.21 | 1.08 |
| Ag2–F13 | 2.293 | 2 | 0.330 | 1.22 | 1.08 |
| Ag1–F14 | 2.340 | 2 | 0.299 | 1.24 | 1.10 |
| Ag3–F14 | 2.341 | 2 | 0.298 | 1.24 | 1.10 |
| Ag3–F2 | 2.424 | 2 | 0.234 | 1.28 | 1.14 |
| Ag1–F2 | 2.425 | 2 | 0.234 | 1.29 | 1.14 |
| Ag1–F4 | 2.445 | 2 | 0.221 | 1.30 | 1.15 |
| Ag3–F7 | 2.445 | 2 | 0.221 | 1.30 | 1.15 |
| Ag2–F1 | 2.455 | 2 | 0.218 | 1.30 | 1.15 |
| Ag4–F1 | 2.456 | 2 | 0.217 | 1.30 | 1.15 |
| Ag2–F10 | 2.462 | 2 | 0.207 | 1.30 | 1.16 |
| Ag4–F8 | 2.462 | 2 | 0.207 | 1.30 | 1.16 |
| Ag1–F16 | 2.479 | 2 | 0.204 | 1.31 | 1.17 |
| Ag3–F16 | 2.483 | 2 | 0.202 | 1.32 | 1.17 |
| Ag4–F10 | 2.483 | 2 | 0.206 | 1.32 | 1.17 |
| Ag2–F8 | 2.484 | 2 | 0.206 | 1.32 | 1.17 |
| Ag1–F12 | 2.506 | 2 | 0.194 | 1.33 | 1.18 |
| Ag3–F6 | 2.506 | 2 | 0.194 | 1.33 | 1.18 |
| Ag4–F5 | 2.558 | 2 | 0.170 | 1.36 | 1.20 |
| Ag2–F11 | 2.560 | 2 | 0.169 | 1.36 | 1.20 |
| Ag3–F7 | 2.580 | 2 | 0.168 | 1.37 | 1.21 |
| Ag1–F4 | 2.583 | 2 | 0.167 | 1.37 | 1.21 |
| Ag4–F15 | 2.591 | 2 | 0.156 | 1.37 | 1.22 |
| Ag2–F15 | 2.592 | 2 | 0.156 | 1.37 | 1.22 |
| Ag3–F9 | 2.604 | 2 | 0.164 | 1.38 | 1.22 |
| Ag1–F9 | 2.608 | 2 | 0.162 | 1.38 | 1.23 |
| Ag7–F13 | 2.640 | 2 | 0.152 | 1.40 | 1.24 |
| Ag5–Ag8 | 2.923 | 2 | 0.176 | 1.46 | 1.46 |
| Ag6–Ag8 | 2.923 | 2 | 0.176 | 1.46 | 1.46 |
| Ag5–Ag7 | 2.940 | 2 | 0.170 | 1.47 | 1.47 |
| Ag6–Ag7 | 2.941 | 2 | 0.170 | 1.47 | 1.47 |

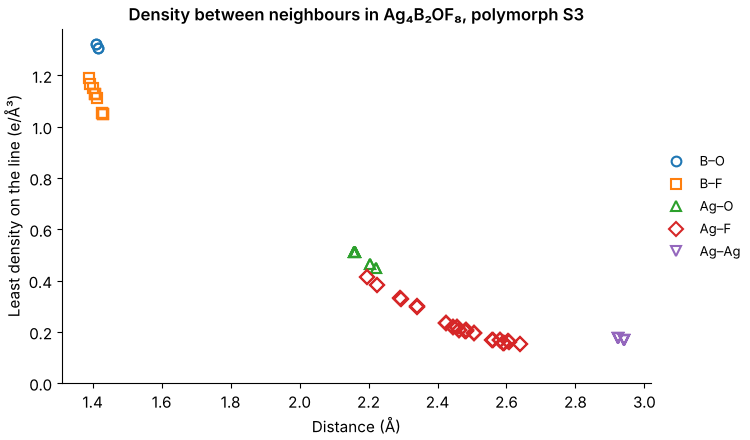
The least electron density on the straight line between each pair of neighbours, against their distance.

This is the density in e/Å³ along the densest contact of each pair of elements, against the share of the way from the first atom to the second.

| Share | B–O, 1.41 Å | B–F, 1.39 Å | Ag–O, 2.16 Å | Ag–F, 2.20 Å | Ag–Ag, 2.92 Å |
| --- | --- | --- | --- | --- | --- |
| 0.15 | 10.7 | 11.3 | 24.7 | 23.7 | 14.3 |
| 0.20 | 3.72 | 3.86 | 15.2 | 14.8 | 6.89 |
| 0.25 | 1.81 | 1.76 | 8.94 | 8.6 | 2.83 |
| 0.30 | 1.36 | 1.24 | 4.55 | 4.33 | 1.2 |
| 0.35 | 1.34 | 1.2 | 2.23 | 2.1 | 0.566 |
| 0.40 | 1.48 | 1.34 | 1.15 | 1.07 | 0.308 |
| 0.45 | 1.69 | 1.59 | 0.686 | 0.605 | 0.205 |
| 0.50 | 1.98 | 1.94 | 0.524 | 0.432 | 0.176 |
| 0.55 | 2.37 | 2.44 | 0.538 | 0.426 | 0.206 |
| 0.60 | 2.9 | 3.15 | 0.692 | 0.556 | 0.31 |
| 0.65 | 3.6 | 4.18 | 1.02 | 0.87 | 0.57 |
| 0.70 | 4.5 | 5.61 | 1.6 | 1.5 | 1.21 |
| 0.75 | 5.57 | 7.48 | 2.57 | 2.67 | 2.85 |
| 0.80 | 6.89 | 9.76 | 4.07 | 4.78 | 6.95 |
| 0.85 | 10.8 | 13.8 | 6.08 | 8.18 | 14.4 |

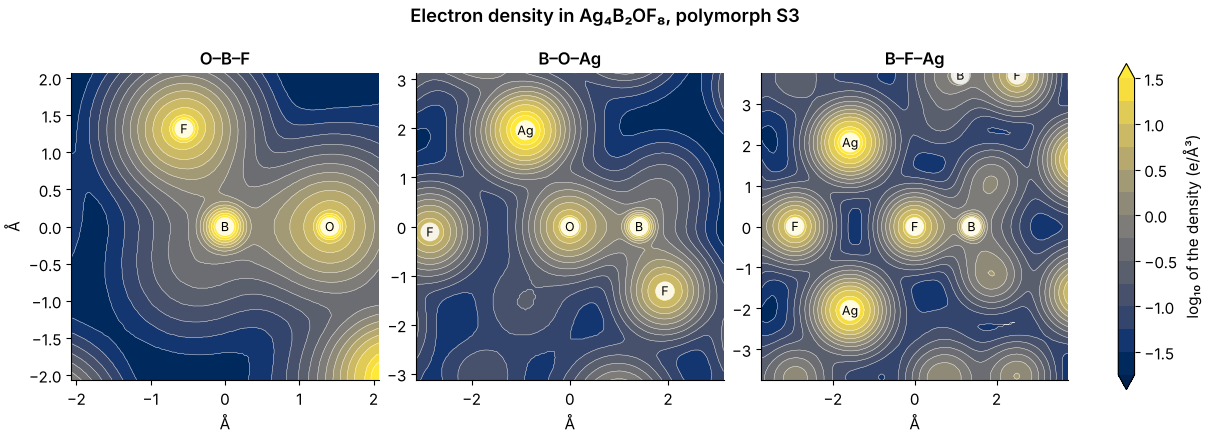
The density of all electrons in planes through O–B–F, B–O–Ag and B–F–Ag, with contours a quarter of a decade apart. Atoms within 0.35 Å of a plane are labelled.

The electron localisation function, ELF, is near 1 where electrons pair, 0.5 in a uniform gas, and near 0 between closed shells. It was found from the smooth valence orbitals on a grid of 28×48×140 points, so it is only qualitative near a nucleus, and means nothing inside the cores. These are its values along the same lines.

| Share | B–O | B–F | Ag–O | Ag–F | Ag–Ag |
| --- | --- | --- | --- | --- | --- |
| 0.25 | 0.47 | 0.35 | 0.60 | 0.61 | 0.53 |
| 0.30 | 0.69 | 0.56 | 0.54 | 0.56 | 0.41 |
| 0.35 | 0.82 | 0.71 | 0.41 | 0.43 | 0.29 |
| 0.40 | 0.88 | 0.80 | 0.25 | 0.26 | 0.20 |
| 0.45 | 0.90 | 0.84 | 0.13 | 0.13 | 0.13 |
| 0.50 | 0.90 | 0.85 | 0.11 | 0.08 | 0.10 |
| 0.55 | 0.89 | 0.85 | 0.23 | 0.13 | 0.13 |
| 0.60 | 0.87 | 0.84 | 0.50 | 0.33 | 0.20 |
| 0.65 | 0.84 | 0.81 | 0.76 | 0.63 | 0.30 |
| 0.70 | 0.79 | 0.76 | 0.85 | 0.79 | 0.41 |
| 0.75 | 0.69 | 0.69 | 0.85 | 0.82 | 0.54 |

| Pair | Mean ELF where the density is least |
| --- | --- |
| B–O | 0.77 |
| B–F | 0.63 |
| Ag–O | 0.14 |
| Ag–F | 0.05 |
| Ag–Ag | 0.10 |

Only the outer shell of B counts in this ELF, which raises it beside that element even where a bond is ionic. A high value there doesn't show covalent bonding.

Its maxima above 0.6 that lie over 0.45 Å from every nucleus mark bonding pairs, lone pairs, or the closed outer shell of an anion or a cation. One this close to a heavy atom can lie inside its core. In a void with almost no density the function is unreliable. Those over 0.5 Å beyond the nearest atom's covalent radius aren't listed. This is the highest beside each site.

| Nearest site | ELF | Fractional position | Distance (Å) | Next nearest | Its distance (Å) |
| --- | --- | --- | --- | --- | --- |
| B2 | 0.90 | 0.179 0.771 0.300 | 0.70 | O1 | 0.72 |
| B1 | 0.90 | 0.786 0.271 0.200 | 0.67 | O2 | 0.74 |
| F16 | 0.86 | 0.071 0.271 0.057 | 0.54 | B3 | 1.64 |
| F4 | 0.86 | 0.893 0.562 0.029 | 0.56 | B3 | 1.64 |
| F8 | 0.86 | 0.179 0.562 0.486 | 0.52 | B4 | 1.66 |
| F2 | 0.86 | 0.714 0.271 0.107 | 0.56 | B1 | 1.68 |
| F7 | 0.86 | 0.893 0.000 0.036 | 0.56 | B3 | 1.78 |
| F9 | 0.86 | 0.679 0.292 0.014 | 0.56 | B3 | 1.68 |
| F1 | 0.86 | 0.286 0.792 0.393 | 0.54 | B2 | 1.69 |
| F10 | 0.86 | 0.821 0.479 0.521 | 0.56 | B4 | 1.66 |
| F15 | 0.86 | 0.714 0.771 0.464 | 0.55 | B4 | 1.71 |
| F3 | 0.86 | 0.071 0.208 0.436 | 0.54 | B4 | 1.73 |
| F6 | 0.86 | 0.107 0.104 0.186 | 0.54 | B1 | 1.70 |
| F12 | 0.86 | 0.893 0.938 0.814 | 0.54 | B1 | 1.67 |
| F5 | 0.86 | 0.179 0.125 0.671 | 0.55 | B2 | 1.71 |
| F11 | 0.86 | 0.179 0.417 0.671 | 0.55 | B2 | 1.68 |
| O2 | 0.86 | 0.214 0.771 0.750 | 0.60 | Ag7 | 1.62 |
| O1 | 0.86 | 0.643 0.229 0.729 | 0.56 | Ag5 | 1.68 |
| F13 | 0.85 | 0.429 0.771 0.671 | 0.54 | Ag7 | 2.15 |
| F14 | 0.85 | 0.571 0.250 0.829 | 0.53 | Ag8 | 2.32 |
| Ag5 | 0.63 | 0.607 0.042 0.736 | 0.53 | O1 | 1.82 |
| Ag6 | 0.63 | 0.429 0.542 0.764 | 0.54 | O2 | 1.82 |
| Ag1 | 0.63 | 0.429 0.583 0.107 | 0.55 | F14 | 1.81 |
| Ag4 | 0.63 | 0.464 0.938 0.600 | 0.52 | F13 | 1.79 |
| Ag2 | 0.63 | 0.500 0.104 0.400 | 0.54 | F13 | 1.80 |
| Ag7 | 0.63 | 0.964 0.771 0.721 | 0.52 | O2 | 1.86 |
| Ag3 | 0.63 | 0.393 0.958 0.107 | 0.55 | F14 | 1.81 |
| Ag8 | 0.63 | 0.964 0.792 0.221 | 0.52 | O1 | 1.76 |

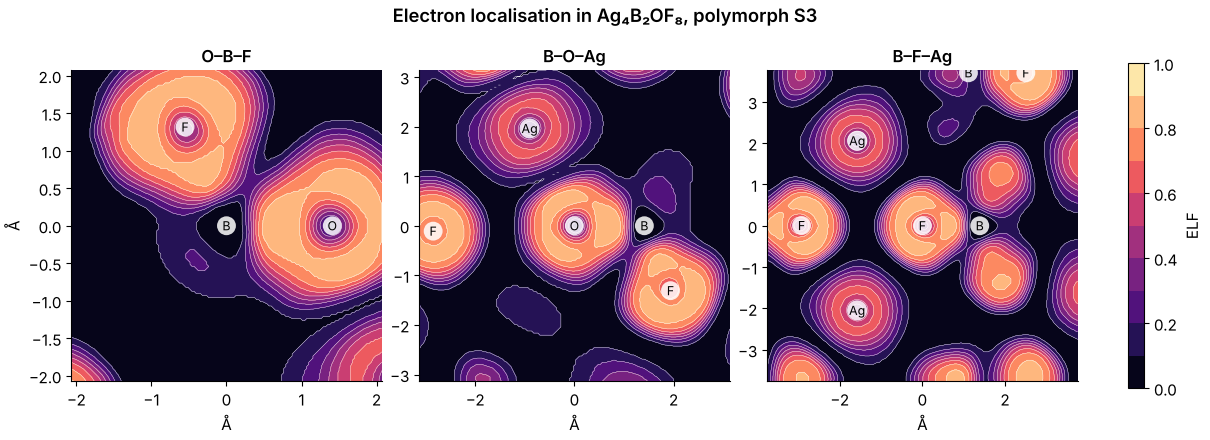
The electron localisation function of the valence electrons in planes through O–B–F, B–O–Ag and B–F–Ag. Atoms within 0.35 Å of a plane are labelled, and values inside their cores mean nothing. Any specks or ragged edges where the density is low are numerical noise.

VASP averages an electron's electrostatic energy in the smooth density over a small sphere round each nucleus. Between atoms of one element, a lower energy tends to bind the core electrons more tightly. It isn't a core level, which also feels exchange and correlation, and the true shape of the atom's own shells inside its sphere. So calculated core levels can split by more or less. These are VASP's values in eV, with the atoms in order of atomic number.

```
 average (electrostatic) potential at core
       1 -31.9809       2 -31.9566       3 -32.5648       4 -32.4501       5 -31.9566
       6 -31.9809       7 -32.4501       8 -32.5648       9-121.4607      10-121.4360
      11-121.4360      12-121.4607      13-120.2739      14-120.3452      15-120.3716
      16-120.5614      17-120.2609      18-120.3234      19-120.5613      20-120.4510
      21-120.4646      22-120.4510      23-120.2594      24-120.3232      25-119.1932
      26-118.9591      27-120.3742      28-120.5840      29-120.3452      30-120.2739
      31-120.5614      32-120.3716      33-120.3234      34-120.2609      35-120.4510
      36-120.5613      37-120.4510      38-120.4646      39-120.3232      40-120.2594
      41-118.9591      42-119.1932      43-120.5840      44-120.3742      45 -94.4540
      46 -94.5668      47 -94.4533      48 -94.5670      49 -95.4800      50 -95.4784
      51 -95.2840      52 -95.3076      53 -94.5668      54 -94.4540      55 -94.5670
      56 -94.4533      57 -95.4784      58 -95.4800      59 -95.3076      60 -95.2840
```

| Site | Energy at the core (eV) | Below the element's mean (eV) | Madelung potential of the Bader charges (V) | Of the nominal charges (V) |
| --- | --- | --- | --- | --- |
| Ag1 | -94.454 | -0.49 | -8.89 | -10.71 |
| Ag2 | -94.567 | -0.38 | -8.83 | -10.44 |
| Ag3 | -94.453 | -0.50 | -8.88 | -10.71 |
| Ag4 | -94.567 | -0.38 | -8.83 | -10.44 |
| Ag5 | -95.480 | +0.53 | -6.88 | -10.98 |
| Ag6 | -95.478 | +0.53 | -6.89 | -10.98 |
| Ag7 | -95.284 | +0.34 | -7.17 | -10.44 |
| Ag8 | -95.308 | +0.36 | -7.05 | -10.41 |
| B1 | -31.981 | -0.26 | -31.66 | -39.73 |
| B2 | -31.957 | -0.28 | -31.44 | -39.32 |
| B3 | -32.565 | +0.33 | -30.85 | -36.59 |
| B4 | -32.450 | +0.21 | -31.03 | -36.48 |
| O1 | -121.461 | +0.01 | +19.24 | +26.40 |
| O2 | -121.436 | -0.01 | +19.23 | +26.26 |
| F1 | -120.274 | +0.04 | +13.13 | +15.61 |
| F2 | -120.345 | +0.11 | +12.78 | +15.00 |
| F3 | -120.372 | +0.14 | +13.70 | +16.71 |
| F4 | -120.561 | +0.33 | +13.96 | +16.88 |
| F5 | -120.261 | +0.03 | +13.53 | +15.82 |
| F6 | -120.323 | +0.09 | +13.44 | +15.58 |
| F7 | -120.561 | +0.33 | +13.95 | +16.88 |
| F8 | -120.451 | +0.22 | +13.58 | +16.86 |
| F9 | -120.465 | +0.23 | +13.79 | +16.71 |
| F10 | -120.451 | +0.22 | +13.58 | +16.85 |
| F11 | -120.259 | +0.02 | +13.52 | +15.82 |
| F12 | -120.323 | +0.09 | +13.44 | +15.59 |
| F13 | -119.193 | -1.04 | +6.87 | +9.38 |
| F14 | -118.959 | -1.28 | +6.93 | +9.25 |
| F15 | -120.374 | +0.14 | +13.38 | +16.50 |
| F16 | -120.584 | +0.35 | +13.30 | +16.16 |

The Madelung potentials are Ewald sums over point charges at the other nuclei. A higher one binds electrons more tightly, but it leaves out the atom's own charge and the shapes of its neighbours, so it need not follow small shifts. Their energy, E = ½ Σ qV, is -9.68 eV per atom with the Bader charges and -14.87 with the nominal ones.

## Thermal expansion and heat capacity of polymorph S3

The phonons here are calculated in the learned interatomic potential that was used for the structure search.

A harmonic crystal doesn't expand. A real one does because its frequencies change with strain, so that straining it can lower the phonons' free energy at the cost of some elastic energy. Two routes are taken. The first expands to first order about the static structure, which gives every direction. The second finds the least of the free energy over several volumes, which also gives the bulk modulus against temperature, but it keeps the static shape of the cell at each volume. Neither includes the change of frequency that the phonons' own amplitudes bring.

### Polymorph S3

The structure (P2_1/m, 60 atoms) was taken from DFT and relaxed again in the learned potential, since phonons need a structure at rest in the forces that are used. Its volume went from 12.611 to 12.933 Å³ per atom, a change of 2.6%, and the furthest that an atom moved within the cell was 0.128 Å. The conventional cell is then a = 4.462, b = 7.450 and c = 23.342 Å, with α = 90.0°, β = 89.5° and γ = 90.0°.

The force constants come from moving each of the 60 atoms of the primitive cell by ±0.02 Å along three axes, in a supercell of 2700 atoms. On a mesh of 14×8×2 wave vectors, which avoids Γ, the frequencies reach 35.45 THz and average 10.70 THz. As interpolated, the lowest is imaginary, at 0.03i THz, and the 0.01% of the modes that are imaginary or under 0.1 THz are left out of every sum.

The mesh's modes are spread as follows, per atom of the crystal. Each mode is divided among the elements by their shares of its kinetic energy.

| Frequency (THz) | All | B | O | F | Ag |
| --- | --- | --- | --- | --- | --- |
| 0.00 to 1.18 | 0.1621 | 0.0031 | 0.0027 | 0.0309 | 0.1254 |
| 1.18 to 2.36 | 0.4876 | 0.0083 | 0.0060 | 0.1112 | 0.3621 |
| 2.36 to 3.55 | 0.4256 | 0.0102 | 0.0055 | 0.2235 | 0.1864 |
| 3.55 to 4.73 | 0.2448 | 0.0108 | 0.0028 | 0.1838 | 0.0474 |
| 4.73 to 5.91 | 0.1814 | 0.0080 | 0.0077 | 0.1375 | 0.0282 |
| 5.91 to 7.09 | 0.0946 | 0.0032 | 0.0091 | 0.0649 | 0.0174 |
| 7.09 to 8.27 | 0.1152 | 0.0040 | 0.0082 | 0.0865 | 0.0166 |
| 8.27 to 9.45 | 0.0268 | 0.0012 | 0.0017 | 0.0197 | 0.0041 |
| 9.45 to 10.64 | 0.0647 | 0.0002 | 0.0003 | 0.0574 | 0.0068 |
| 10.64 to 11.82 | 0.1391 | 0.0005 | 0.0028 | 0.1354 | 0.0005 |
| 11.82 to 13.00 | 0.0848 | 0.0023 | 0.0239 | 0.0568 | 0.0018 |
| 13.00 to 14.18 | 0.0397 | 0.0013 | 0.0091 | 0.0282 | 0.0012 |
| 15.36 to 16.54 | 0.2314 | 0.0172 | 0.0116 | 0.2023 | 0.0003 |
| 16.54 to 17.73 | 0.1661 | 0.0078 | 0.0671 | 0.0898 | 0.0014 |
| 17.73 to 18.91 | 0.0025 | 0.0000 | 0.0014 | 0.0011 | 0.0001 |
| 22.45 to 23.64 | 0.1333 | 0.0036 | 0.0213 | 0.1083 | 0.0002 |
| 28.36 to 29.54 | 0.0445 | 0.0365 | 0.0007 | 0.0072 | 0.0000 |
| 29.54 to 30.73 | 0.0890 | 0.0731 | 0.0018 | 0.0140 | 0.0000 |
| 30.73 to 31.91 | 0.0576 | 0.0457 | 0.0002 | 0.0116 | 0.0000 |
| 31.91 to 33.09 | 0.1240 | 0.0961 | 0.0117 | 0.0162 | 0.0000 |
| 33.09 to 34.27 | 0.0610 | 0.0480 | 0.0033 | 0.0097 | 0.0000 |
| 34.27 to 35.45 | 0.0240 | 0.0188 | 0.0012 | 0.0039 | 0.0000 |

#### Heat capacity and entropy

With x = hν/kT, a mode adds k·x²eˣ/(eˣ − 1)² to the heat capacity, k[x/(eˣ − 1) − ln(1 − e⁻ˣ)] to the entropy, and hν/2 + kT ln(1 − e⁻ˣ) to the free energy. These are averaged over the mesh, and given per atom. The mean square frequency is 218.57 THz², which corresponds to a Debye temperature of (h/k)·√(5⟨ν²⟩/3) = 916 K.

| T (K) | Free energy (meV) | Energy (meV) | Entropy (k) | Cv (k) | Cv (J/(g K)) |
| --- | --- | --- | --- | --- | --- |
| 0 | 66.36 | 66.36 | 0.0000 | 0.0000 | 0.0000 |
| 30 | 66.14 | 66.85 | 0.2721 | 0.5047 | 0.1013 |
| 40 | 65.83 | 67.37 | 0.4466 | 0.7123 | 0.1430 |
| 50 | 65.37 | 68.06 | 0.6246 | 0.8844 | 0.1776 |
| 75 | 63.56 | 70.33 | 1.0470 | 1.1974 | 0.2404 |
| 100 | 60.89 | 73.15 | 1.4226 | 1.4141 | 0.2840 |
| 125 | 57.46 | 76.39 | 1.7570 | 1.5834 | 0.3180 |
| 150 | 53.35 | 79.96 | 2.0585 | 1.7248 | 0.3464 |
| 200 | 43.31 | 87.90 | 2.5875 | 1.9535 | 0.3923 |
| 250 | 31.15 | 96.72 | 3.0434 | 2.1325 | 0.4282 |
| 300 | 17.16 | 106.23 | 3.4454 | 2.2761 | 0.4571 |
| 350 | 1.53 | 116.29 | 3.8053 | 2.3922 | 0.4804 |
| 400 | −15.58 | 126.81 | 4.1310 | 2.4862 | 0.4992 |
| 450 | −34.03 | 137.69 | 4.4284 | 2.5624 | 0.5146 |
| 500 | −53.71 | 148.87 | 4.7017 | 2.6245 | 0.5270 |
| 600 | −96.38 | 171.91 | 5.1890 | 2.7173 | 0.5456 |
| 700 | −142.96 | 195.62 | 5.6129 | 2.7811 | 0.5585 |
| 800 | −192.97 | 219.79 | 5.9874 | 2.8263 | 0.5675 |
| 900 | −246.04 | 244.30 | 6.3223 | 2.8592 | 0.5741 |
| 1000 | −301.84 | 269.04 | 6.6249 | 2.8838 | 0.5791 |

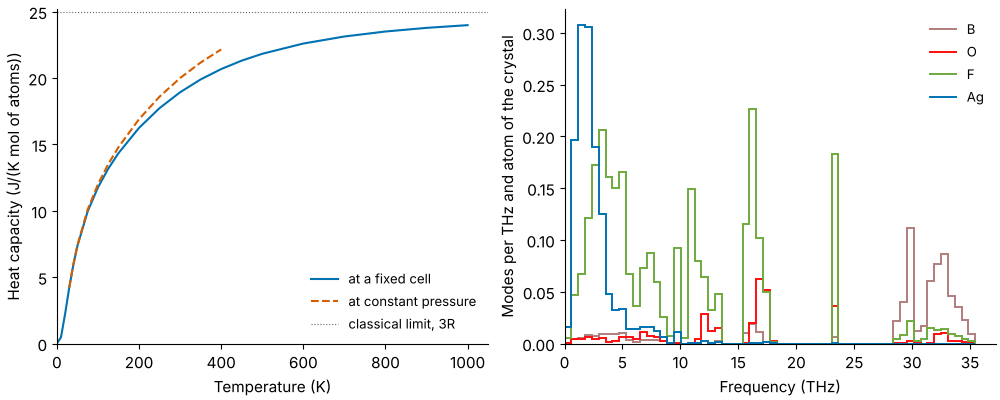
The lattice's heat capacity in S3 (left), and the density of the phonons from which it comes, divided among the elements by their shares of each mode's kinetic energy (right). The curve at constant pressure ends before the strain from warming passes 1.7% in the mean or 3% in one direction.

#### Stiffness

The cell was strained by ±0.6% in each of the six Voigt directions, with shears as engineering strains, and its atoms were relaxed each time. x, y and z are the Cartesian axes in which the conventional cell's unit vectors are a = (−1.000, 0.000, 0.000), b = (0.000, −1.000, 0.000), c = (−0.009, 0.000, 1.000). Stresses are in GPa, and positive in tension.

| Strain | xx | yy | zz | yz | xz | xy | Energy (meV/atom) | Largest shift (Å) |
| --- | --- | --- | --- | --- | --- | --- | --- | --- |
| +xx | 0.283 | 0.224 | 0.197 | 0.000 | 0.046 | 0.000 | 0.070 | 0.021 |
| −xx | −0.310 | −0.238 | −0.213 | 0.000 | −0.042 | 0.000 | 0.077 | 0.019 |
| +yy | 0.221 | 0.387 | 0.219 | 0.000 | 0.068 | 0.000 | 0.096 | 0.020 |
| −yy | −0.238 | −0.400 | −0.232 | 0.000 | −0.066 | 0.000 | 0.097 | 0.020 |
| +zz | 0.196 | 0.221 | 0.287 | 0.000 | 0.059 | 0.000 | 0.072 | 0.036 |
| −zz | −0.214 | −0.232 | −0.300 | 0.000 | −0.057 | 0.000 | 0.073 | 0.035 |
| +yz | −0.001 | −0.002 | −0.002 | 0.066 | −0.001 | 0.010 | 0.016 | 0.014 |
| −yz | −0.001 | −0.001 | −0.002 | −0.066 | 0.000 | −0.010 | 0.018 | 0.014 |
| +xz | 0.042 | 0.066 | 0.054 | 0.000 | 0.116 | 0.000 | 0.030 | 0.013 |
| −xz | −0.046 | −0.068 | −0.061 | 0.000 | −0.116 | 0.000 | 0.030 | 0.014 |
| +xy | −0.001 | 0.000 | 0.000 | 0.010 | 0.001 | 0.043 | 0.013 | 0.016 |
| −xy | −0.001 | −0.001 | −0.001 | −0.010 | 0.001 | −0.043 | 0.013 | 0.016 |

Each column of the stiffness is the difference between two such stresses over 0.012. So C₁₁ = (0.283 − (−0.310))/0.012 = 49.4 GPa. Making the matrix symmetric and giving it the relaxed structure's symmetry changes no entry by more than 0.2 GPa.

| C (GPa) | xx | yy | zz | yz | xz | xy |
| --- | --- | --- | --- | --- | --- | --- |
| xx | 49.4 | 38.4 | 34.2 | 0.0 | 7.4 | 0.0 |
| yy | 38.4 | 65.6 | 37.7 | 0.0 | 11.2 | 0.0 |
| zz | 34.2 | 37.7 | 49.0 | 0.0 | 9.6 | 0.0 |
| yz | 0.0 | 0.0 | 0.0 | 11.0 | 0.0 | 1.6 |
| xz | 7.4 | 11.2 | 9.6 | 0.0 | 19.4 | 0.0 |
| xy | 0.0 | 0.0 | 0.0 | 1.6 | 0.0 | 7.1 |

Its least eigenvalue is 6.5 GPa, so it resists every strain. Its inverse is the compliance S, and one over the sum of S's upper left nine entries is the static bulk modulus under even pressure, 37.1 GPa.

#### Grüneisen parameters

The force constants were calculated again in each of the twelve strained cells. A mode with eigenvector e and angular frequency ω then has γᵢ = −⟨e|∂D/∂εᵢ|e⟩/(2ω²) = −∂ln ω/∂εᵢ, where D is the dynamical matrix, and its volume parameter is the mean of γ along x, y and z. The optical modes at Γ are these. Each tensor is given the relaxed structure's symmetry, since a supercell can have less. Modes within 0.005 THz share their mean. No separate long-range electric term is added to the phonons, so the splitting of longitudinal from transverse optical modes is missing at Γ and rough near it.

| Mode | THz | Mostly | γ xx | γ yy | γ zz | γ volume |
| --- | --- | --- | --- | --- | --- | --- |
| 4 | 0.55 | Ag 79% | 3.06 | 2.77 | 3.80 | 3.21 |
| 5 | 0.61 | Ag 79% | 4.96 | 1.81 | 5.51 | 4.10 |
| 6 | 0.63 | Ag 57% | 4.22 | 2.45 | 1.34 | 2.67 |
| 7 | 0.89 | Ag 79% | 3.66 | 1.48 | −3.10 | 0.68 |
| 8 | 0.90 | Ag 67% | 2.01 | 1.28 | 3.61 | 2.30 |
| 9 | 0.94 | Ag 63% | 3.72 | 2.02 | 1.31 | 2.35 |
| 10 | 0.98 | Ag 85% | 1.81 | 2.89 | −0.42 | 1.43 |
| 11 | 1.08 | Ag 81% | 3.03 | 2.76 | 2.71 | 2.84 |
| 12 | 1.08 | Ag 80% | 3.03 | 2.76 | 2.71 | 2.84 |
| 13 | 1.12 | Ag 93% | 0.25 | 2.61 | 1.83 | 1.56 |
| 14 | 1.22 | Ag 85% | 4.45 | 2.37 | 7.75 | 4.86 |
| 15 | 1.29 | Ag 88% | 4.89 | 4.40 | 5.19 | 4.83 |
| 16 | 1.36 | Ag 79% | 3.33 | 2.14 | 3.59 | 3.02 |
| 17 | 1.36 | Ag 82% | 1.50 | 1.71 | 1.72 | 1.64 |
| 18 | 1.44 | Ag 83% | 2.56 | 1.24 | 1.93 | 1.91 |
| 19 | 1.45 | Ag 58% | 3.69 | 0.91 | 4.84 | 3.15 |
| 20 | 1.50 | Ag 79% | 0.75 | 0.97 | 3.44 | 1.72 |
| 21 | 1.52 | Ag 84% | 0.47 | 1.55 | 1.71 | 1.24 |
| 22 | 1.57 | Ag 82% | 0.18 | 0.45 | 2.12 | 0.91 |
| 23 | 1.69 | Ag 84% | 2.23 | 1.53 | 2.95 | 2.24 |
| 24 | 1.70 | Ag 89% | 1.86 | 1.57 | 0.87 | 1.43 |
| 25 | 1.78 | Ag 85% | 1.37 | 0.23 | −0.24 | 0.45 |
| 26 | 1.80 | Ag 83% | 2.50 | 1.83 | 2.43 | 2.26 |
| 27 | 1.80 | Ag 72% | 2.50 | 1.83 | 2.43 | 2.26 |
| 28 | 1.86 | Ag 76% | 1.98 | 1.20 | 1.51 | 1.57 |
| 29 | 1.88 | Ag 57% | 4.67 | 2.15 | 7.24 | 4.69 |
| 30 | 1.90 | Ag 88% | 2.18 | 1.33 | 2.47 | 1.99 |
| 31 | 1.91 | Ag 67% | 2.64 | 1.46 | 5.52 | 3.21 |
| 32 | 1.95 | Ag 90% | 4.66 | 1.85 | 4.41 | 3.64 |
| 33 | 2.06 | Ag 52% | 1.61 | 0.16 | 1.88 | 1.22 |
| 34 | 2.06 | Ag 63% | 2.88 | 1.97 | 3.01 | 2.62 |
| 35 | 2.16 | Ag 86% | 1.80 | 1.80 | 0.72 | 1.44 |
| 36 | 2.21 | F 52% | 0.41 | 0.90 | 0.98 | 0.76 |
| 37 | 2.22 | Ag 49% | 0.81 | −0.47 | 0.76 | 0.37 |
| 38 | 2.23 | Ag 60% | −0.17 | −0.15 | 0.45 | 0.04 |
| 39 | 2.29 | Ag 50% | 1.31 | 2.39 | 0.90 | 1.53 |
| 40 | 2.30 | Ag 73% | 0.63 | 2.94 | −0.32 | 1.08 |
| 41 | 2.31 | Ag 68% | 1.27 | 2.57 | 0.25 | 1.36 |
| 42 | 2.36 | F 58% | 1.06 | 0.56 | 2.66 | 1.43 |
| 43 | 2.40 | F 84% | 3.35 | 2.84 | 2.09 | 2.76 |
| 44 | 2.44 | Ag 81% | 1.11 | 1.12 | 0.54 | 0.92 |
| 45 | 2.46 | Ag 88% | 1.14 | 1.17 | 0.69 | 1.00 |
| 46 | 2.49 | F 62% | 2.56 | 1.82 | 3.32 | 2.57 |
| 47 | 2.52 | F 77% | 2.80 | 1.83 | 2.52 | 2.38 |
| 48 | 2.67 | F 67% | 2.36 | 2.57 | 1.42 | 2.12 |
| 49 | 2.72 | Ag 56% | 2.68 | 1.52 | 2.74 | 2.31 |
| 50 | 2.77 | F 79% | 2.55 | 1.64 | 1.00 | 1.73 |
| 51 | 2.89 | F 59% | 2.80 | 1.79 | 2.33 | 2.31 |
| 52 | 2.94 | Ag 79% | 1.77 | 1.58 | 1.20 | 1.52 |
| 53 | 2.95 | Ag 68% | 2.09 | 1.97 | 1.68 | 1.91 |
| 54 | 2.98 | Ag 64% | 0.58 | 0.63 | 3.29 | 1.50 |
| 55 | 3.02 | F 82% | 1.12 | 4.14 | 0.81 | 2.02 |
| 56 | 3.04 | F 81% | 1.27 | 4.23 | 0.55 | 2.02 |
| 57 | 3.31 | F 73% | 1.90 | 3.15 | 1.17 | 2.07 |
| 58 | 3.34 | Ag 58% | 1.23 | 0.92 | 2.21 | 1.45 |
| 59 | 3.34 | Ag 68% | 1.23 | 0.92 | 2.21 | 1.45 |
| 60 | 3.40 | F 63% | 1.37 | 2.99 | 0.61 | 1.66 |
| 61 | 3.48 | F 62% | 1.46 | 1.62 | 2.61 | 1.90 |
| 62 | 3.48 | Ag 52% | 1.46 | 1.62 | 2.61 | 1.90 |
| 63 | 3.50 | F 86% | 2.80 | 3.89 | 2.95 | 3.21 |
| 64 | 3.51 | F 86% | 2.80 | 3.40 | 4.04 | 3.41 |
| 65 | 3.63 | F 81% | 2.26 | 3.52 | 2.44 | 2.74 |
| 66 | 3.66 | F 51% | 2.15 | 2.15 | 3.09 | 2.47 |
| 67 | 3.67 | F 47% | 2.15 | 2.15 | 3.09 | 2.47 |
| 68 | 3.73 | F 77% | 4.43 | 3.62 | 5.54 | 4.53 |
| 69 | 3.79 | F 67% | 3.29 | 4.21 | 2.75 | 3.42 |
| 70 | 3.79 | F 90% | 3.29 | 4.21 | 2.75 | 3.42 |
| 71 | 3.88 | F 84% | 1.64 | 3.07 | 1.67 | 2.13 |
| 72 | 4.06 | F 68% | 1.99 | 2.61 | 1.77 | 2.12 |
| 73 | 4.12 | F 87% | 2.92 | 3.49 | 1.46 | 2.63 |
| 74 | 4.35 | F 59% | 2.21 | 2.65 | 2.51 | 2.46 |
| 75 | 4.37 | F 63% | 3.18 | 2.75 | 3.14 | 3.03 |
| 76 | 4.37 | F 80% | 3.18 | 2.75 | 3.14 | 3.03 |
| 77 | 4.46 | F 62% | 1.55 | 2.69 | 1.25 | 1.83 |
| 78 | 4.61 | F 87% | 2.94 | 2.91 | 2.11 | 2.65 |
| 79 | 4.66 | F 58% | 2.22 | 2.56 | 2.94 | 2.58 |
| 80 | 4.68 | F 82% | 2.30 | 2.56 | 2.64 | 2.50 |
| 81 | 4.71 | F 82% | 3.84 | 2.72 | 4.39 | 3.65 |
| 82 | 4.82 | F 79% | 3.13 | 2.45 | 3.85 | 3.14 |
| 83 | 4.84 | F 75% | 1.56 | 2.14 | 2.86 | 2.19 |
| 84 | 4.90 | F 91% | 3.11 | 3.03 | 2.11 | 2.75 |
| 85 | 5.05 | F 85% | 2.94 | 3.90 | 3.10 | 3.32 |
| 86 | 5.09 | F 72% | 1.89 | 1.97 | 2.73 | 2.20 |
| 87 | 5.25 | F 72% | 1.39 | 1.57 | 1.83 | 1.59 |
| 88 | 5.26 | F 86% | 1.67 | 3.65 | 2.35 | 2.56 |
| 89 | 5.29 | F 68% | 1.33 | 1.59 | 1.50 | 1.47 |
| 90 | 5.59 | F 67% | 2.29 | 2.15 | 1.70 | 2.05 |
| 91 | 6.31 | F 72% | 1.61 | 1.60 | 1.95 | 1.72 |
| 92 | 6.34 | F 72% | 1.80 | 1.57 | 1.85 | 1.74 |
| 93 | 6.40 | F 52% | 1.32 | 1.29 | 1.37 | 1.33 |
| 94 | 6.43 | F 54% | 1.35 | 1.20 | 1.35 | 1.30 |
| 95 | 6.85 | F 67% | 1.23 | 0.84 | 1.39 | 1.16 |
| 96 | 6.86 | F 66% | 1.28 | 0.85 | 1.42 | 1.18 |
| 97 | 7.21 | F 88% | 1.08 | 1.03 | 2.13 | 1.41 |
| 98 | 7.22 | F 88% | 1.15 | 1.08 | 2.20 | 1.48 |
| 99 | 7.45 | F 59% | 0.63 | 1.16 | 0.61 | 0.80 |
| 100 | 7.47 | F 59% | 0.59 | 1.12 | 0.65 | 0.79 |
| 101 | 8.13 | F 83% | 1.13 | 1.23 | 1.64 | 1.33 |
| 102 | 8.20 | F 82% | 1.10 | 1.16 | 1.57 | 1.28 |
| 103 | 8.50 | F 69% | 1.40 | 1.44 | 0.88 | 1.24 |
| 104 | 8.55 | F 70% | 1.41 | 1.42 | 0.95 | 1.26 |
| 105 | 9.36 | F 87% | 0.19 | 0.32 | 0.92 | 0.47 |
| 106 | 9.79 | F 87% | 0.44 | 0.87 | 0.97 | 0.76 |
| 107 | 9.90 | F 87% | −0.02 | 0.35 | 0.59 | 0.31 |
| 108 | 9.93 | F 86% | −0.13 | 0.03 | 0.47 | 0.13 |
| 109 | 10.72 | F 100% | 0.35 | 0.56 | 0.43 | 0.44 |
| 110 | 10.83 | F 100% | 0.27 | 0.40 | 0.13 | 0.27 |
| 111 | 10.86 | F 100% | 0.76 | 0.54 | 0.92 | 0.74 |
| 112 | 10.88 | F 100% | 0.08 | 0.21 | 0.22 | 0.17 |
| 113 | 11.04 | F 100% | 0.31 | 0.13 | 0.30 | 0.25 |
| 114 | 11.19 | F 100% | 0.70 | 0.63 | 0.27 | 0.53 |
| 115 | 11.46 | F 100% | 0.28 | 0.56 | 0.45 | 0.43 |
| 116 | 11.83 | F 99% | 0.49 | 0.55 | 0.35 | 0.46 |
| 117 | 12.04 | F 67% | −0.17 | 0.22 | 0.23 | 0.09 |
| 118 | 12.04 | F 67% | −0.17 | 0.22 | 0.23 | 0.09 |
| 119 | 12.20 | F 67% | −0.14 | 0.23 | 0.15 | 0.08 |
| 120 | 12.24 | F 67% | −0.15 | 0.24 | 0.18 | 0.09 |
| 121 | 12.89 | F 72% | 0.84 | 0.47 | 0.44 | 0.58 |
| 122 | 12.90 | F 72% | 0.84 | 0.47 | 0.44 | 0.58 |
| 123 | 13.21 | F 73% | 0.84 | 0.55 | 0.43 | 0.61 |
| 124 | 13.22 | F 73% | 0.84 | 0.55 | 0.43 | 0.61 |
| 125 | 15.49 | F 92% | 0.11 | 0.17 | 0.09 | 0.12 |
| 126 | 15.67 | F 92% | 0.36 | 0.26 | 0.34 | 0.32 |
| 127 | 15.79 | F 92% | 0.19 | 0.24 | 0.07 | 0.17 |
| 128 | 15.83 | F 91% | 0.23 | 0.19 | 0.24 | 0.22 |
| 129 | 15.83 | F 92% | 0.23 | 0.19 | 0.24 | 0.22 |
| 130 | 15.92 | F 91% | 0.16 | 0.03 | 0.09 | 0.09 |
| 131 | 16.01 | F 92% | 0.17 | 0.10 | 0.12 | 0.13 |
| 132 | 16.02 | F 91% | 0.14 | 0.15 | 0.10 | 0.13 |
| 133 | 16.06 | F 91% | 0.14 | 0.15 | 0.10 | 0.13 |
| 134 | 16.08 | F 94% | 0.09 | 0.11 | 0.03 | 0.08 |
| 135 | 16.09 | F 93% | 0.20 | 0.09 | 0.09 | 0.13 |
| 136 | 16.18 | F 93% | 0.15 | 0.15 | 0.05 | 0.12 |
| 137 | 16.38 | F 57% | −0.14 | 0.07 | 0.15 | 0.03 |
| 138 | 16.38 | F 57% | −0.14 | 0.07 | 0.15 | 0.03 |
| 139 | 16.58 | F 62% | 0.21 | 0.24 | 0.17 | 0.21 |
| 140 | 16.58 | F 62% | 0.21 | 0.24 | 0.17 | 0.21 |
| 141 | 16.70 | F 54% | −0.12 | 0.15 | 0.14 | 0.06 |
| 142 | 16.70 | F 54% | −0.12 | 0.15 | 0.14 | 0.06 |
| 143 | 16.80 | F 58% | 0.17 | 0.32 | 0.20 | 0.23 |
| 144 | 16.81 | F 59% | 0.20 | 0.33 | 0.20 | 0.24 |
| 145 | 17.10 | F 53% | 0.45 | 0.35 | 0.20 | 0.33 |
| 146 | 17.10 | F 53% | 0.45 | 0.35 | 0.20 | 0.33 |
| 147 | 17.67 | O 55% | 0.56 | 0.49 | 0.24 | 0.43 |
| 148 | 17.68 | O 55% | 0.56 | 0.49 | 0.24 | 0.43 |
| 149 | 23.49 | F 91% | 0.17 | 0.18 | 0.12 | 0.16 |
| 150 | 23.49 | F 99% | 0.23 | 0.19 | 0.20 | 0.21 |
| 151 | 23.50 | F 95% | 0.21 | 0.20 | 0.17 | 0.19 |
| 152 | 23.54 | F 68% | 0.21 | 0.28 | 0.16 | 0.21 |
| 153 | 23.55 | F 72% | 0.20 | 0.25 | 0.14 | 0.20 |
| 154 | 23.59 | F 64% | 0.25 | 0.31 | 0.20 | 0.26 |
| 155 | 23.62 | F 86% | 0.21 | 0.22 | 0.14 | 0.19 |
| 156 | 23.63 | F 76% | 0.23 | 0.26 | 0.16 | 0.22 |
| 157 | 28.72 | B 83% | 0.01 | 0.10 | 0.11 | 0.08 |
| 158 | 28.86 | B 82% | 0.03 | 0.13 | 0.13 | 0.10 |
| 159 | 28.91 | B 82% | 0.01 | 0.10 | 0.13 | 0.08 |
| 160 | 28.91 | B 82% | 0.01 | 0.10 | 0.13 | 0.08 |
| 161 | 29.76 | B 83% | 0.06 | −0.07 | −0.05 | −0.02 |
| 162 | 29.76 | B 83% | 0.06 | −0.08 | −0.03 | −0.01 |
| 163 | 29.91 | B 82% | 0.08 | −0.09 | −0.04 | −0.02 |
| 164 | 29.92 | B 82% | 0.06 | −0.09 | −0.03 | −0.02 |
| 165 | 30.60 | B 80% | 0.17 | 0.08 | 0.09 | 0.11 |
| 166 | 31.32 | B 79% | 0.14 | 0.07 | 0.13 | 0.11 |
| 167 | 31.37 | B 79% | −0.01 | −0.04 | 0.02 | −0.01 |
| 168 | 31.41 | B 79% | −0.23 | 0.02 | −0.03 | −0.08 |
| 169 | 31.89 | B 79% | 0.15 | 0.10 | 0.06 | 0.10 |
| 170 | 32.07 | B 80% | 0.04 | 0.16 | 0.08 | 0.09 |
| 171 | 32.28 | B 80% | 0.42 | 0.20 | 0.32 | 0.31 |
| 172 | 32.50 | B 75% | 0.31 | 0.40 | 0.37 | 0.36 |
| 173 | 32.73 | B 79% | 0.26 | 0.19 | 0.22 | 0.22 |
| 174 | 33.19 | B 75% | 0.41 | 0.50 | 0.38 | 0.43 |
| 175 | 33.33 | B 81% | −0.07 | 0.10 | 0.11 | 0.05 |
| 176 | 33.37 | B 77% | 0.36 | 0.33 | 0.35 | 0.35 |
| 177 | 33.71 | B 80% | 0.27 | 0.21 | 0.06 | 0.18 |
| 178 | 34.48 | B 73% | 0.40 | 0.45 | 0.41 | 0.42 |
| 179 | 35.05 | B 78% | 0.25 | 0.18 | 0.18 | 0.20 |
| 180 | 35.58 | B 80% | 0.28 | 0.24 | 0.21 | 0.24 |

Over the whole mesh, with the branches numbered by frequency at each wave vector:

| Branch | Range (THz) | Mean γ | Its standard deviation | Heat capacity at 300 K (k) | Mostly |
| --- | --- | --- | --- | --- | --- |
| 1 | 0.03i to 0.84 | 1.40 | 2.02 | 0.981 | Ag 74% |
| 2 | 0.17 to 0.87 | 2.69 | 2.65 | 0.999 | Ag 76% |
| 3 | 0.40 to 0.94 | 2.39 | 2.39 | 0.999 | Ag 75% |
| 4 | 0.50 to 0.99 | 1.90 | 1.24 | 0.998 | Ag 77% |
| 5 | 0.52 to 1.04 | 2.01 | 1.29 | 0.998 | Ag 78% |
| 6 | 0.68 to 1.13 | 1.88 | 0.98 | 0.998 | Ag 77% |
| 7 | 0.79 to 1.19 | 2.17 | 0.92 | 0.998 | Ag 78% |
| 8 | 0.89 to 1.21 | 2.16 | 0.99 | 0.998 | Ag 79% |
| 9 | 0.92 to 1.27 | 2.33 | 0.98 | 0.997 | Ag 80% |
| 10 | 0.99 to 1.35 | 2.03 | 1.03 | 0.997 | Ag 80% |
| 11 | 1.05 to 1.41 | 1.90 | 0.74 | 0.997 | Ag 80% |
| 12 | 1.08 to 1.43 | 1.92 | 0.72 | 0.997 | Ag 82% |
| 13 | 1.13 to 1.52 | 1.90 | 0.67 | 0.996 | Ag 82% |
| 14 | 1.18 to 1.53 | 2.08 | 0.82 | 0.996 | Ag 82% |
| 15 | 1.24 to 1.57 | 2.18 | 1.02 | 0.996 | Ag 82% |
| 16 | 1.29 to 1.58 | 2.27 | 0.87 | 0.996 | Ag 80% |
| 17 | 1.33 to 1.63 | 2.16 | 0.61 | 0.995 | Ag 78% |
| 18 | 1.35 to 1.66 | 2.08 | 0.73 | 0.995 | Ag 80% |
| 19 | 1.42 to 1.70 | 1.99 | 0.52 | 0.995 | Ag 81% |
| 20 | 1.44 to 1.73 | 1.92 | 0.55 | 0.995 | Ag 79% |
| 21 | 1.54 to 1.77 | 1.96 | 0.63 | 0.994 | Ag 78% |
| 22 | 1.56 to 1.81 | 2.07 | 0.70 | 0.994 | Ag 79% |
| 23 | 1.60 to 1.86 | 2.14 | 0.68 | 0.994 | Ag 79% |
| 24 | 1.64 to 1.90 | 2.07 | 0.52 | 0.993 | Ag 78% |
| 25 | 1.69 to 1.92 | 2.19 | 0.54 | 0.993 | Ag 78% |
| 26 | 1.75 to 1.94 | 2.18 | 0.62 | 0.993 | Ag 74% |
| 27 | 1.76 to 1.97 | 2.11 | 0.48 | 0.992 | Ag 75% |
| 28 | 1.85 to 2.00 | 2.04 | 0.52 | 0.992 | Ag 70% |
| 29 | 1.87 to 2.04 | 1.97 | 0.52 | 0.992 | Ag 73% |
| 30 | 1.89 to 2.07 | 1.87 | 0.54 | 0.991 | Ag 74% |
| 31 | 1.95 to 2.12 | 1.80 | 0.46 | 0.991 | Ag 72% |
| 32 | 1.96 to 2.16 | 1.74 | 0.49 | 0.991 | Ag 70% |
| 33 | 2.00 to 2.18 | 1.78 | 0.39 | 0.990 | Ag 66% |
| 34 | 2.08 to 2.21 | 1.70 | 0.41 | 0.990 | Ag 67% |
| 35 | 2.13 to 2.27 | 1.75 | 0.48 | 0.990 | Ag 66% |
| 36 | 2.17 to 2.31 | 1.76 | 0.57 | 0.990 | Ag 65% |
| 37 | 2.19 to 2.34 | 1.87 | 0.59 | 0.989 | Ag 64% |
| 38 | 2.21 to 2.39 | 1.91 | 0.64 | 0.989 | Ag 58% |
| 39 | 2.25 to 2.43 | 1.84 | 0.48 | 0.988 | Ag 61% |
| 40 | 2.28 to 2.48 | 1.97 | 0.46 | 0.988 | Ag 58% |
| 41 | 2.34 to 2.51 | 1.85 | 0.49 | 0.988 | Ag 59% |
| 42 | 2.36 to 2.54 | 2.03 | 0.53 | 0.987 | Ag 56% |
| 43 | 2.38 to 2.59 | 1.92 | 0.48 | 0.987 | Ag 57% |
| 44 | 2.42 to 2.61 | 1.81 | 0.46 | 0.986 | Ag 58% |
| 45 | 2.46 to 2.64 | 1.83 | 0.35 | 0.986 | Ag 53% |
| 46 | 2.47 to 2.70 | 2.03 | 0.60 | 0.985 | Ag 51% |
| 47 | 2.58 to 2.72 | 2.06 | 0.53 | 0.985 | F 49% |
| 48 | 2.65 to 2.80 | 2.25 | 0.69 | 0.984 | F 54% |
| 49 | 2.68 to 2.90 | 2.15 | 0.52 | 0.984 | F 55% |
| 50 | 2.72 to 2.97 | 2.13 | 0.44 | 0.983 | F 57% |
| 51 | 2.77 to 2.98 | 2.25 | 0.60 | 0.983 | F 57% |
| 52 | 2.82 to 3.02 | 1.85 | 0.43 | 0.982 | F 49% |
| 53 | 2.84 to 3.04 | 1.88 | 0.45 | 0.982 | F 51% |
| 54 | 2.86 to 3.08 | 1.95 | 0.47 | 0.981 | F 52% |
| 55 | 2.96 to 3.17 | 1.96 | 0.47 | 0.980 | F 55% |
| 56 | 2.99 to 3.19 | 2.22 | 0.38 | 0.980 | F 60% |
| 57 | 3.03 to 3.32 | 2.10 | 0.38 | 0.979 | F 61% |
| 58 | 3.06 to 3.34 | 1.98 | 0.43 | 0.978 | F 55% |
| 59 | 3.14 to 3.38 | 1.94 | 0.27 | 0.978 | F 59% |
| 60 | 3.15 to 3.44 | 1.99 | 0.26 | 0.977 | F 57% |
| 61 | 3.22 to 3.47 | 2.19 | 0.44 | 0.976 | F 62% |
| 62 | 3.24 to 3.51 | 2.28 | 0.43 | 0.976 | F 62% |
| 63 | 3.38 to 3.54 | 2.56 | 0.51 | 0.975 | F 60% |
| 64 | 3.41 to 3.58 | 2.65 | 0.46 | 0.974 | F 65% |
| 65 | 3.44 to 3.63 | 2.70 | 0.26 | 0.974 | F 64% |
| 66 | 3.49 to 3.68 | 2.77 | 0.33 | 0.973 | F 65% |
| 67 | 3.52 to 3.80 | 2.82 | 0.41 | 0.972 | F 69% |
| 68 | 3.61 to 3.84 | 2.80 | 0.47 | 0.971 | F 72% |
| 69 | 3.73 to 3.98 | 2.94 | 0.42 | 0.969 | F 75% |
| 70 | 3.80 to 4.02 | 2.92 | 0.47 | 0.968 | F 77% |
| 71 | 3.89 to 4.18 | 2.92 | 0.42 | 0.967 | F 82% |
| 72 | 3.98 to 4.26 | 3.00 | 0.39 | 0.965 | F 78% |
| 73 | 4.05 to 4.29 | 2.99 | 0.39 | 0.964 | F 79% |
| 74 | 4.10 to 4.35 | 3.15 | 0.42 | 0.962 | F 79% |
| 75 | 4.25 to 4.56 | 3.07 | 0.29 | 0.960 | F 78% |
| 76 | 4.37 to 4.60 | 2.72 | 0.24 | 0.959 | F 75% |
| 77 | 4.42 to 4.65 | 2.73 | 0.33 | 0.957 | F 75% |
| 78 | 4.51 to 4.69 | 2.63 | 0.17 | 0.956 | F 76% |
| 79 | 4.54 to 4.79 | 2.78 | 0.41 | 0.954 | F 76% |
| 80 | 4.63 to 4.88 | 2.70 | 0.40 | 0.953 | F 79% |
| 81 | 4.67 to 5.05 | 2.50 | 0.53 | 0.952 | F 73% |
| 82 | 4.74 to 5.10 | 2.42 | 0.40 | 0.951 | F 72% |
| 83 | 4.85 to 5.14 | 2.62 | 0.22 | 0.949 | F 77% |
| 84 | 4.91 to 5.22 | 2.68 | 0.35 | 0.948 | F 77% |
| 85 | 4.97 to 5.30 | 2.74 | 0.39 | 0.945 | F 78% |
| 86 | 5.01 to 5.49 | 2.60 | 0.27 | 0.944 | F 78% |
| 87 | 5.07 to 5.50 | 2.48 | 0.41 | 0.943 | F 79% |
| 88 | 5.11 to 5.57 | 2.34 | 0.26 | 0.941 | F 83% |
| 89 | 5.29 to 5.94 | 1.73 | 0.26 | 0.936 | F 70% |
| 90 | 5.44 to 5.98 | 1.74 | 0.27 | 0.935 | F 69% |
| 91 | 5.82 to 6.40 | 1.80 | 0.31 | 0.924 | F 65% |
| 92 | 5.83 to 6.44 | 1.78 | 0.32 | 0.923 | F 65% |
| 93 | 6.42 to 6.89 | 1.26 | 0.15 | 0.909 | F 71% |
| 94 | 6.43 to 6.90 | 1.27 | 0.16 | 0.908 | F 71% |
| 95 | 6.75 to 7.12 | 1.06 | 0.22 | 0.903 | F 71% |
| 96 | 6.79 to 7.15 | 1.06 | 0.22 | 0.902 | F 71% |
| 97 | 7.16 to 7.43 | 1.15 | 0.21 | 0.894 | F 78% |
| 98 | 7.17 to 7.44 | 1.17 | 0.22 | 0.894 | F 77% |
| 99 | 7.39 to 7.73 | 1.04 | 0.18 | 0.886 | F 75% |
| 100 | 7.39 to 7.76 | 1.06 | 0.17 | 0.885 | F 76% |
| 101 | 7.53 to 8.35 | 1.16 | 0.07 | 0.875 | F 75% |
| 102 | 7.55 to 8.40 | 1.17 | 0.07 | 0.875 | F 75% |
| 103 | 7.98 to 8.55 | 1.17 | 0.02 | 0.865 | F 69% |
| 104 | 7.99 to 8.67 | 1.17 | 0.03 | 0.865 | F 69% |
| 105 | 9.36 to 9.60 | 0.63 | 0.05 | 0.828 | F 89% |
| 106 | 9.44 to 9.77 | 0.64 | 0.06 | 0.825 | F 89% |
| 107 | 9.61 to 9.88 | 0.14 | 0.08 | 0.819 | F 88% |
| 108 | 9.63 to 9.97 | 0.11 | 0.04 | 0.817 | F 87% |
| 109 | 10.57 to 10.83 | 0.35 | 0.11 | 0.787 | F 100% |
| 110 | 10.79 to 10.93 | 0.45 | 0.11 | 0.783 | F 100% |
| 111 | 10.85 to 11.01 | 0.49 | 0.16 | 0.780 | F 100% |
| 112 | 10.89 to 11.10 | 0.44 | 0.19 | 0.777 | F 100% |
| 113 | 11.03 to 11.30 | 0.34 | 0.10 | 0.773 | F 100% |
| 114 | 11.06 to 11.35 | 0.39 | 0.12 | 0.771 | F 99% |
| 115 | 11.35 to 11.62 | 0.40 | 0.03 | 0.761 | F 100% |
| 116 | 11.43 to 11.82 | 0.42 | 0.09 | 0.755 | F 98% |
| 117 | 11.71 to 12.08 | 0.05 | 0.04 | 0.745 | F 65% |
| 118 | 11.73 to 12.08 | 0.07 | 0.09 | 0.745 | F 67% |
| 119 | 11.96 to 12.25 | 0.05 | 0.02 | 0.737 | F 65% |
| 120 | 11.97 to 12.28 | 0.05 | 0.02 | 0.737 | F 65% |
| 121 | 12.48 to 13.13 | 0.57 | 0.01 | 0.712 | F 71% |
| 122 | 12.49 to 13.14 | 0.57 | 0.01 | 0.712 | F 71% |
| 123 | 13.02 to 13.28 | 0.59 | 0.01 | 0.698 | F 71% |
| 124 | 13.02 to 13.29 | 0.59 | 0.01 | 0.698 | F 71% |
| 125 | 15.48 to 15.62 | 0.19 | 0.07 | 0.612 | F 92% |
| 126 | 15.56 to 15.69 | 0.25 | 0.08 | 0.609 | F 92% |
| 127 | 15.61 to 15.79 | 0.21 | 0.07 | 0.607 | F 92% |
| 128 | 15.66 to 15.83 | 0.23 | 0.08 | 0.605 | F 92% |
| 129 | 15.84 to 16.01 | 0.12 | 0.03 | 0.597 | F 92% |
| 130 | 15.93 to 16.05 | 0.13 | 0.03 | 0.595 | F 92% |
| 131 | 15.97 to 16.10 | 0.12 | 0.02 | 0.594 | F 92% |
| 132 | 16.02 to 16.11 | 0.13 | 0.02 | 0.593 | F 92% |
| 133 | 16.05 to 16.14 | 0.14 | 0.03 | 0.592 | F 92% |
| 134 | 16.06 to 16.17 | 0.12 | 0.02 | 0.591 | F 92% |
| 135 | 16.08 to 16.21 | 0.11 | 0.02 | 0.590 | F 93% |
| 136 | 16.10 to 16.22 | 0.13 | 0.01 | 0.589 | F 92% |
| 137 | 16.38 to 16.55 | 0.06 | 0.02 | 0.578 | F 57% |
| 138 | 16.38 to 16.55 | 0.06 | 0.02 | 0.577 | F 57% |
| 139 | 16.56 to 16.64 | 0.14 | 0.04 | 0.573 | F 60% |
| 140 | 16.57 to 16.64 | 0.14 | 0.04 | 0.573 | F 60% |
| 141 | 16.62 to 16.85 | 0.13 | 0.04 | 0.568 | F 56% |
| 142 | 16.63 to 16.85 | 0.13 | 0.04 | 0.568 | F 57% |
| 143 | 16.68 to 16.95 | 0.21 | 0.01 | 0.564 | F 57% |
| 144 | 16.69 to 16.95 | 0.21 | 0.01 | 0.564 | F 57% |
| 145 | 17.11 to 17.47 | 0.36 | 0.01 | 0.548 | F 51% |
| 146 | 17.11 to 17.47 | 0.35 | 0.01 | 0.548 | F 51% |
| 147 | 17.51 to 17.74 | 0.42 | 0.01 | 0.536 | O 53% |
| 148 | 17.53 to 17.74 | 0.42 | 0.01 | 0.535 | O 53% |
| 149 | 23.45 to 23.50 | 0.20 | 0.02 | 0.346 | F 82% |
| 150 | 23.45 to 23.50 | 0.21 | 0.01 | 0.346 | F 81% |
| 151 | 23.47 to 23.51 | 0.19 | 0.02 | 0.345 | F 89% |
| 152 | 23.49 to 23.54 | 0.20 | 0.01 | 0.345 | F 83% |
| 153 | 23.50 to 23.56 | 0.20 | 0.02 | 0.344 | F 85% |
| 154 | 23.53 to 23.60 | 0.24 | 0.03 | 0.343 | F 70% |
| 155 | 23.53 to 23.62 | 0.23 | 0.02 | 0.343 | F 73% |
| 156 | 23.54 to 23.63 | 0.19 | 0.03 | 0.343 | F 88% |
| 157 | 28.69 to 29.64 | 0.06 | 0.03 | 0.208 | B 82% |
| 158 | 28.71 to 29.66 | 0.06 | 0.03 | 0.208 | B 82% |
| 159 | 28.78 to 29.68 | 0.05 | 0.03 | 0.206 | B 82% |
| 160 | 28.80 to 29.70 | 0.05 | 0.03 | 0.205 | B 82% |
| 161 | 29.65 to 30.20 | 0.00 | 0.02 | 0.196 | B 82% |
| 162 | 29.67 to 30.23 | 0.00 | 0.03 | 0.195 | B 82% |
| 163 | 29.72 to 30.24 | 0.01 | 0.03 | 0.195 | B 82% |
| 164 | 29.75 to 30.36 | 0.02 | 0.03 | 0.193 | B 82% |
| 165 | 30.72 to 31.65 | 0.08 | 0.05 | 0.171 | B 80% |
| 166 | 31.25 to 31.70 | 0.02 | 0.06 | 0.167 | B 79% |
| 167 | 31.37 to 31.85 | 0.01 | 0.06 | 0.164 | B 80% |
| 168 | 31.48 to 32.14 | 0.10 | 0.05 | 0.160 | B 79% |
| 169 | 31.93 to 32.32 | 0.20 | 0.06 | 0.156 | B 77% |
| 170 | 32.09 to 32.44 | 0.28 | 0.09 | 0.154 | B 76% |
| 171 | 32.20 to 32.69 | 0.25 | 0.06 | 0.152 | B 78% |
| 172 | 32.33 to 32.81 | 0.25 | 0.06 | 0.149 | B 77% |
| 173 | 32.47 to 33.02 | 0.23 | 0.08 | 0.147 | B 78% |
| 174 | 32.60 to 33.23 | 0.19 | 0.06 | 0.145 | B 78% |
| 175 | 32.79 to 33.42 | 0.23 | 0.09 | 0.143 | B 78% |
| 176 | 32.89 to 33.66 | 0.23 | 0.06 | 0.140 | B 78% |
| 177 | 33.17 to 33.87 | 0.24 | 0.04 | 0.135 | B 79% |
| 178 | 33.29 to 34.58 | 0.28 | 0.04 | 0.132 | B 77% |
| 179 | 33.82 to 35.02 | 0.25 | 0.05 | 0.126 | B 79% |
| 180 | 34.10 to 35.45 | 0.29 | 0.02 | 0.121 | B 79% |

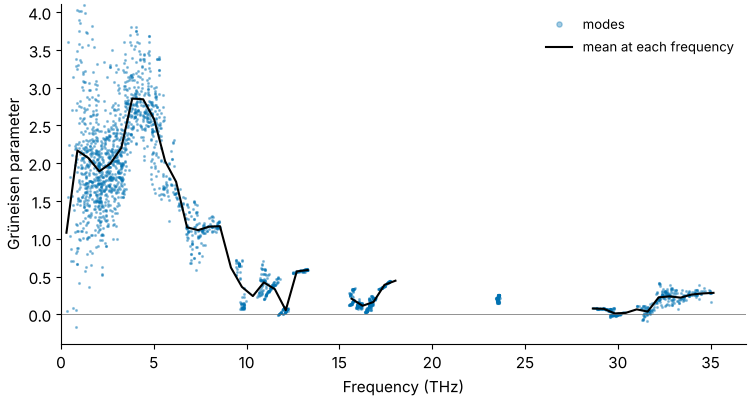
The volume Grüneisen parameters of 2,500 modes of S3 picked at random from the mesh, of which 16 lie outside the plot. A positive one softens as the crystal swells. Modes with a negative one hold 1.0% of the heat capacity at 300 K.

#### Expansion to first order

Warming at a fixed cell builds up a thermal pressure, positive in compression, whose slope with temperature is Σ c·γᵢ/V over the modes, where c is a mode's heat capacity. Letting the cell yield turns that into α = S·Σ c·γ/V. At 300 K, Cv = 2.2761 k per atom and V = 12.933 Å³ per atom, so Cv/V = 2.4297 MPa/K.

| Direction | γ, weighted by heat capacity | Thermal pressure's slope (MPa/K) | α (10⁻⁶/K) |
| --- | --- | --- | --- |
| xx | 1.655 | 4.021 | 45.67 |
| yy | 1.544 | 3.750 | 10.83 |
| zz | 1.631 | 3.964 | 53.74 |
| yz | 0.000 | 0.000 | 0.00 |
| xz | −0.127 | −0.308 | −66.13 |
| xy | 0.000 | 0.000 | 0.00 |

The first three add up to a volume coefficient of 110.2×10⁻⁶/K, and the shears are engineering strains. The tensor's principal values are 10.8, 16.4, 83.0×10⁻⁶/K. Zero-point motion alone swells the static cell by 1.11% in volume. The heat capacity at constant pressure adds T·V·α·C·α, which is 0.1286 k per atom at 300 K.

| T (K) | γ = αBV/Cv | α along a (10⁻⁶/K) | along b | along c | α volume | Volume over the static one (%) | Cp (J/(K mol of atoms)) |
| --- | --- | --- | --- | --- | --- | --- | --- |
| 30 | 2.439 | 18.25 | 0.11 | 17.33 | 35.38 | 1.150 | 4.209 |
| 40 | 2.404 | 24.23 | 1.77 | 23.61 | 49.21 | 1.192 | 5.954 |
| 50 | 2.378 | 28.78 | 3.39 | 28.73 | 60.45 | 1.247 | 7.411 |
| 75 | 2.305 | 35.83 | 6.25 | 37.78 | 79.32 | 1.424 | 10.099 |
| 100 | 2.214 | 39.42 | 7.79 | 43.33 | 89.98 | 1.637 | 12.000 |
| 125 | 2.119 | 41.44 | 8.70 | 46.86 | 96.43 | 1.871 | 13.511 |
| 150 | 2.030 | 42.70 | 9.30 | 49.20 | 100.62 | 2.117 | 14.791 |
| 200 | 1.881 | 44.20 | 10.05 | 51.96 | 105.62 | 2.634 | 16.899 |
| 250 | 1.769 | 45.08 | 10.52 | 53.45 | 108.45 | 3.170 | 18.594 |
| 300 | 1.685 | 45.67 | 10.83 | 54.34 | 110.24 | 3.717 | 19.994 |
| 350 | 1.621 | 46.09 | 11.06 | 54.93 | 111.48 | 4.272 | 21.164 |
| 400 | 1.573 | 46.40 | 11.22 | 55.33 | 112.36 | 4.831 | 22.150 |

Under 30 K the mesh is too coarse for the few modes that count. By 450 K the strain from warming has passed 1.7% in the mean or 3% in one direction, and a theory of first order gives no value.

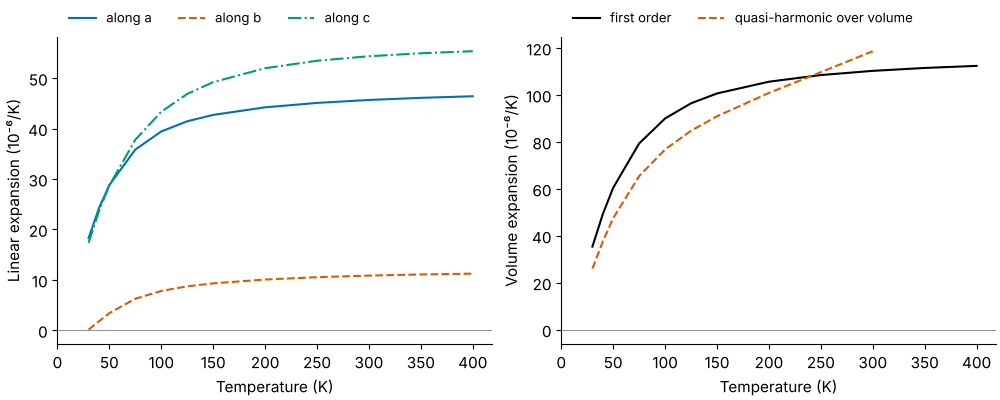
The coefficients of thermal expansion of S3, along the conventional cell's axes to first order (left) and of its volume (right). The first-order curves end before the strain from warming passes 1.7% in the mean or 3% in one direction. The quasi-harmonic curve ends where its least free energy leaves the volumes in the fit, or at 1,000 K.

#### The quasi-harmonic approximation over volume

At each of these volumes the cell's shape and the atoms were relaxed in the static potential, and the phonons were calculated again. Energies are in meV per atom, the static one being measured from the static minimum.

| Change (%) | Volume (Å³/atom) | Static energy | Static pressure (GPa) | Lowest mode (THz) | Mean (THz) | Phonons' free energy at 0 K | 300 K | 600 K | 900 K | In the fit |
| --- | --- | --- | --- | --- | --- | --- | --- | --- | --- | --- |
| −3.5 | 12.481 | 2.11 | 1.586 | 0.04 | 10.884 | 67.52 | 20.34 | −90.41 | −237.21 | no |
| −2.0 | 12.675 | 0.65 | 0.836 | 0.05 | 10.802 | 67.01 | 19.02 | −92.87 | −240.84 | yes |
| −1.0 | 12.804 | 0.16 | 0.397 | 0.02 | 10.754 | 66.71 | 18.30 | −94.21 | −242.82 | yes |
| 0.0 | 12.933 | 0.00 | 0.000 | 0.05i | 10.698 | 66.36 | 17.16 | −96.38 | −246.04 | yes |
| 1.0 | 13.063 | 0.14 | −0.345 | 0.04 | 10.654 | 66.09 | 16.36 | −97.89 | −248.28 | yes |
| 2.0 | 13.192 | 0.55 | −0.657 | 0.06 | 10.611 | 65.82 | 15.49 | −99.55 | −250.74 | yes |
| 3.5 | 13.386 | 1.58 | −1.035 | 0.08i | 10.554 | 65.47 | 14.23 | −101.97 | −254.33 | yes |
| 5.0 | 13.580 | 3.02 | −1.344 | 0.93i | 10.504 | 65.17 | 13.12 | −104.01 | −257.29 | no |
| 7.0 | 13.839 | 5.47 | −1.675 | 0.08i | 10.451 | 64.83 | 11.66 | −106.94 | −261.75 | no |
| 9.5 | 14.162 | 9.14 | −1.933 | 0.09i | 10.404 | 64.54 | 10.13 | −109.93 | −266.21 | no |

Modes that are imaginary or under 0.1 THz are left out of the sums, and take their entropy with them. So the fit uses the longest run of volumes round the static one in which a real lowest mode keeps a third of its frequency, the share that is left out changes by under 0.05%, the cell relaxed, and the results lie on smooth curves.

The static energy is fitted by a third-order Birch–Murnaghan curve, which gives the calculated pressures within 0.01 GPa, and the phonons' free energy by a parabola, which misses it at 300 K by at most 0.142 meV per atom. Their sum F is least at the equilibrium volume. There B = V·∂²F/∂V², α = (∂s/∂V)/B with s the entropy, and Cp = Cv + T·V·B·α².

| T (K) | Volume (Å³/atom) | B (GPa) | α volume (10⁻⁶/K) | The same to first order | Cp (J/(K mol of atoms)) |
| --- | --- | --- | --- | --- | --- |
| 0 | 13.0618 | 35.8 | 0.0 | 0.0 | 0.000 |
| 50 | 13.0751 | 35.1 | 47.5 | 60.4 | 7.505 |
| 75 | 13.0940 | 34.4 | 65.4 | 79.3 | 10.162 |
| 100 | 13.1173 | 33.6 | 76.8 | 90.0 | 12.022 |
| 125 | 13.1439 | 32.7 | 84.7 | 96.4 | 13.496 |
| 150 | 13.1727 | 31.9 | 90.9 | 100.6 | 14.745 |
| 200 | 13.2362 | 30.1 | 100.8 | 105.6 | 16.810 |
| 250 | 13.3061 | 28.3 | 109.7 | 108.4 | 18.485 |
| 300 | 13.3822 | 26.4 | 118.6 | 110.2 | 19.890 |

By 350 K the least free energy has left the volumes in the fit, and no value is given.

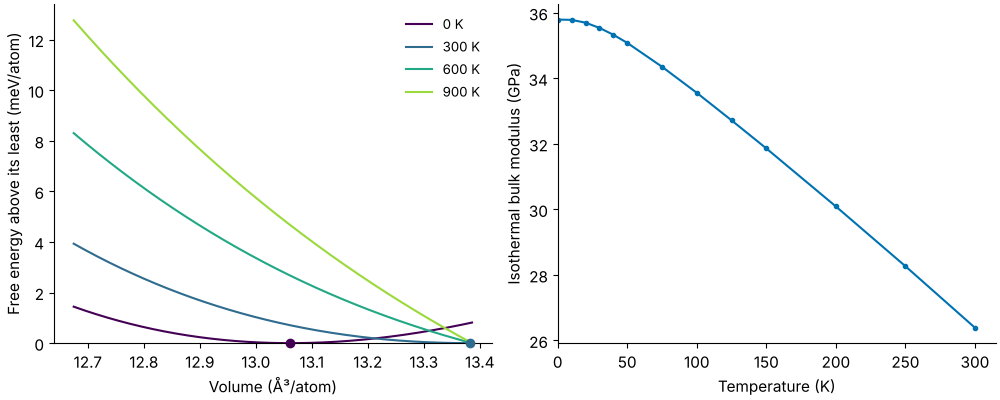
The fitted quasi-harmonic free energy of S3 against volume, each curve measured from its own lowest value, with a dot on each minimum that lies inside the range (left). The bulk modulus is the curvature at the minimum (right).

#### Error bars

The first-order calculation was repeated with a supercell of 1320 atoms, a mesh of 10×6×2 and strains of ±1.0%. Its lowest mode is 0.14 THz. At 300 K the two runs give the following.

| Run | α along a (10⁻⁶/K) | along b | along c | α volume | γ = αBV/Cv | Static B (GPa) | Cp (J/(K mol of atoms)) | Entropy (J/(K mol of atoms)) |
| --- | --- | --- | --- | --- | --- | --- | --- | --- |
| Main | 45.67 | 10.83 | 54.34 | 110.24 | 1.69 | 37.14 | 19.99 | 28.65 |
| Repeated | 38.55 | 27.80 | 33.94 | 99.87 | 1.53 | 37.15 | 19.81 | 28.67 |

The fit over volume was repeated without an outer volume.

| Fit | B (GPa) | α volume (10⁻⁶/K) |
| --- | --- | --- |
| All volumes | 26.39 | 118.61 |
| Without the smallest | 32.43 | 88.98 |

| Value | Source | Arithmetic | Change |
| --- | --- | --- | --- |
| Volume expansion, first order (10⁻⁶/K) | supercell, mesh and strain | 99.87 − 110.24 | −10.37 |
| Volume expansion, first order (10⁻⁶/K) | the two theories | 118.61 − 110.24 | 8.37 |
| Volume expansion, quasi-harmonic over volume (10⁻⁶/K) | the two theories | 110.24 − 118.61 | −8.37 |
| Volume expansion, quasi-harmonic over volume (10⁻⁶/K) | the fit's range | 88.98 − 118.61 | −29.63 |
| Grüneisen parameter, αBV/Cv | supercell, mesh and strain | 1.53 − 1.69 | −0.16 |
| Grüneisen parameter, αBV/Cv | the two theories | 8.37 × 0.0153, which is BV/Cv in 10⁶ K | 0.13 |
| Cp (J/(K mol of atoms)) | supercell, mesh and strain | 19.81 − 19.99 | −0.18 |
| Cp (J/(K mol of atoms)) | the expansion's bar | 2 × 13.33/110.24 × 1.07, which is Cp − Cv | 0.26 |
| Vibrational entropy (J/(K mol of atoms)) | supercell, mesh and strain | 28.67 − 28.65 | 0.02 |
| Static bulk modulus (GPa) | supercell, mesh and strain | 37.15 − 37.14 | 0.01 |
| Bulk modulus, quasi-harmonic over volume (GPa) | the fit's range | 32.43 − 26.39 | 6.04 |

A value's bar is the root of the sum of the squares of its changes, and at least one in the last place that is printed.

### The polymorph's values

| At 300 K | Value | Error bar | The bar covers |
| --- | --- | --- | --- |
| Volume expansion, first order (10⁻⁶/K) | 110.2 | ±13.3 | supercell, mesh and strain; the two theories |
| Volume expansion, quasi-harmonic over volume (10⁻⁶/K) | 118.6 | ±30.8 | the two theories; the fit's range |
| Grüneisen parameter, αBV/Cv | 1.69 | ±0.21 | supercell, mesh and strain; the two theories |
| Cp (J/(K mol of atoms)) | 19.99 | ±0.32 | supercell, mesh and strain; the expansion's bar |
| Vibrational entropy (J/(K mol of atoms)) | 28.65 | ±0.02 | supercell, mesh and strain |
| Static bulk modulus (GPa) | 37.1 | ±0.1 | supercell, mesh and strain |
| Bulk modulus, quasi-harmonic over volume (GPa) | 26.4 | ±6.0 | the fit's range |
| Cp (J/(g K)) | 0.483 | ±0.008 | supercell, mesh and strain; the expansion's bar |
| Debye temperature of the hot limit, from the mean square frequency (K) | 916 | not calculated | nothing |

The linear expansion of S3 at 300 K, to first order and in 10⁻⁶/K, is:

| Run | Along a | Along b | Along c | Least principal value | Middle | Greatest |
| --- | --- | --- | --- | --- | --- | --- |
| Main | 45.7 | 10.8 | 54.3 | 10.8 | 16.4 | 83.0 |
| Repeated with other settings | 38.6 | 27.8 | 33.9 | 12.7 | 27.8 | 59.4 |

As a test, six supercells were drawn from the harmonic phonons' own distribution of displacements, with zero-point motion. This is the rms force that the harmonic constants miss in them, as a share of the whole, at the first of 100, 300 and 600 K where it passes 40%. The test's supercell is smaller than the phonons', and has harmonic constants of its own. A large share need not shift an element's mean frequency much.

| T (K) | All atoms of S3 | B | O | F | Ag |
| --- | --- | --- | --- | --- | --- |
| 300 | 36% | 25% | 34% | 43% | 48% |
| 600 | 55% | 35% | 47% | 63% | 64% |

No bar covers anharmonicity beyond the quasi-harmonic level or the functional's error. With the force constants interpolated between the supercell's own wave vectors, S3 has imaginary modes down to 0.03i THz, which are left out of any sum that meets them. They may be artefacts of that interpolation. In S3 55% of the rms force at 600 K isn't harmonic, so its values at that temperature and above are rough. For Ag in S3 48% of the rms force isn't harmonic at 300 K, so that element's motion is rough from there. No separate long-range electric term is added to the phonons, so the splitting of longitudinal from transverse optical modes is missing at Γ and rough near it. Values above room temperature assume that the phase survives.

## Thermal conductivity of the lattice of polymorph S3

The phonons here are calculated in the learned interatomic potential that was used for the structure search.

Phonons carry heat in two ways. Each mode travels as a particle until it is scattered, which gives κ = Σ c·v·v·τ/V from its heat capacity c, group velocity v and lifetime τ. Where branches lie closer together than their widths, heat also passes between them like a wave. That second part, the coherence, comes from the terms of the Green–Kubo formula that join two different branches at one wave vector, each weighted by a Lorentzian of their difference in frequency with the sum of their widths. It is negligible in simple crystals, but its share grows with temperature, and it can dominate in large or soft cells. Both need the modes' widths, and so the cubic part of the energy.

### Polymorph S3

The structure (60 atoms in the primitive cell) is at rest in the potential, and its harmonic constants come from a supercell of 2700 atoms.

#### How anharmonic it is

Six supercells were drawn at each temperature from the harmonic phonons' own distribution of displacements, with zero-point motion and without modes under 0.3 THz. The measure is the rms of the force that the harmonic constants miss, over the rms of the whole force. The test's supercell is smaller than the phonons', and has harmonic constants of its own. Perturbation theory is taken here to be rough where that passes 0.4.

| T (K) | All atoms | B | O | F | Ag |
| --- | --- | --- | --- | --- | --- |
| 100 | 0.239 | 0.217 | 0.227 | 0.262 | 0.280 |
| 300 | 0.364 | 0.255 | 0.340 | 0.428 | 0.476 |
| 600 | 0.549 | 0.346 | 0.465 | 0.630 | 0.641 |

#### Third-order force constants

Each atom of the primitive cell was moved by ±0.03 Å along each axis, together with each atom within 5.29 Å of it, in a supercell of 360 atoms. That took 101,808 supercells. From the force F on a third atom, Φ = −[F(+,+) − F(+,−) − F(−,+) + F(−,−)]/(4h²), where h is the step. The constants were kept for the 64,044 ordered sets of three atoms, the first in the primitive cell, that all lie within that range of one another. They should not depend on the order of the three, and averaging over the orders changed them by 0.52%. They should also sum to zero over any one atom, since moving the whole crystal costs nothing. The cut-off breaks that rule slightly, and restoring it changed them by 0.32%.

#### Widths

A mode decays into two others, or merges with one, at a rate given by the golden rule, and its width is that rate over 2π. The sum runs over a mesh of 84 wave vectors, of which 33 are distinct, with tetrahedra for the conservation of energy. Natural isotopes add a width that doesn't depend on temperature. Widths here are full widths in THz, and a lifetime is τ = 1/(2π × width). These are the optical modes at Γ. The rule fails for a mode that is wider than its frequency, and overstates the isotopes' width in a flat branch. No separate long-range electric term is added to the phonons, so the splitting of longitudinal from transverse optical modes is missing at Γ and rough near it.

| Mode | THz | Width at 100 K | 300 K | 600 K | From isotopes | Lifetime at 300 K (ps) |
| --- | --- | --- | --- | --- | --- | --- |
| 4 | 0.55 | 0.0099 | 0.0336 | 0.0681 | 0.0000 | 4.73 |
| 5 | 0.61 | 0.0127 | 0.0421 | 0.0851 | 0.0000 | 3.78 |
| 6 | 0.63 | 0.0167 | 0.0542 | 0.1092 | 0.0000 | 2.94 |
| 7 | 0.89 | 0.0466 | 0.1538 | 0.3109 | 0.0000 | 1.03 |
| 8 | 0.90 | 0.0219 | 0.0720 | 0.1454 | 0.0000 | 2.21 |
| 9 | 0.94 | 0.0566 | 0.1871 | 0.3783 | 0.0000 | 0.850 |
| 10 | 0.98 | 0.0304 | 0.1023 | 0.2075 | 0.0000 | 1.55 |
| 11 | 1.08 | 0.0414 | 0.1352 | 0.2730 | 0.0001 | 1.18 |
| 12 | 1.08 | 0.0234 | 0.0773 | 0.1563 | 0.0001 | 2.06 |
| 13 | 1.12 | 0.0333 | 0.1090 | 0.2200 | 0.0001 | 1.46 |
| 14 | 1.22 | 0.0511 | 0.1645 | 0.3315 | 0.0001 | 0.967 |
| 15 | 1.29 | 0.0443 | 0.1478 | 0.2990 | 0.0003 | 1.07 |
| 16 | 1.36 | 0.0515 | 0.1671 | 0.3371 | 0.0001 | 0.952 |
| 17 | 1.36 | 0.0321 | 0.1071 | 0.2166 | 0.0001 | 1.48 |
| 18 | 1.44 | 0.0725 | 0.2428 | 0.4911 | 0.0004 | 0.655 |
| 19 | 1.45 | 0.0475 | 0.1529 | 0.3082 | 0.0001 | 1.04 |
| 20 | 1.50 | 0.0567 | 0.1802 | 0.3629 | 0.0001 | 0.883 |
| 21 | 1.52 | 0.0514 | 0.1744 | 0.3535 | 0.0001 | 0.912 |
| 22 | 1.57 | 0.0686 | 0.2158 | 0.4341 | 0.0001 | 0.737 |
| 23 | 1.69 | 0.0969 | 0.3204 | 0.6473 | 0.0001 | 0.497 |
| 24 | 1.70 | 0.0389 | 0.1269 | 0.2564 | 0.0002 | 1.25 |
| 25 | 1.78 | 0.0384 | 0.1259 | 0.2546 | 0.0002 | 1.26 |
| 26 | 1.80 | 0.0546 | 0.1732 | 0.3486 | 0.0003 | 0.917 |
| 27 | 1.80 | 0.0723 | 0.2300 | 0.4632 | 0.0002 | 0.691 |
| 28 | 1.86 | 0.0423 | 0.1401 | 0.2833 | 0.0002 | 1.13 |
| 29 | 1.88 | 0.1244 | 0.3919 | 0.7881 | 0.0001 | 0.406 |
| 30 | 1.90 | 0.0606 | 0.1961 | 0.3955 | 0.0003 | 0.810 |
| 31 | 1.91 | 0.1083 | 0.3436 | 0.6917 | 0.0001 | 0.463 |
| 32 | 1.95 | 0.0725 | 0.2327 | 0.4689 | 0.0005 | 0.682 |
| 33 | 2.06 | 0.0876 | 0.2796 | 0.5632 | 0.0001 | 0.569 |
| 34 | 2.06 | 0.0765 | 0.2431 | 0.4895 | 0.0003 | 0.654 |
| 35 | 2.16 | 0.0736 | 0.2324 | 0.4678 | 0.0004 | 0.684 |
| 36 | 2.21 | 0.1115 | 0.3591 | 0.7234 | 0.0002 | 0.443 |
| 37 | 2.22 | 0.0659 | 0.2094 | 0.4217 | 0.0002 | 0.759 |
| 38 | 2.23 | 0.0649 | 0.2088 | 0.4213 | 0.0002 | 0.762 |
| 39 | 2.29 | 0.0775 | 0.2481 | 0.4996 | 0.0001 | 0.641 |
| 40 | 2.30 | 0.0604 | 0.1881 | 0.3779 | 0.0003 | 0.845 |
| 41 | 2.31 | 0.0735 | 0.2313 | 0.4650 | 0.0003 | 0.687 |
| 42 | 2.36 | 0.0944 | 0.2995 | 0.6032 | 0.0001 | 0.531 |
| 43 | 2.40 | 0.0997 | 0.3156 | 0.6351 | 0.0000 | 0.504 |
| 44 | 2.44 | 0.0704 | 0.2195 | 0.4417 | 0.0003 | 0.724 |
| 45 | 2.46 | 0.0806 | 0.2479 | 0.4983 | 0.0003 | 0.641 |
| 46 | 2.49 | 0.0878 | 0.2796 | 0.5630 | 0.0002 | 0.569 |
| 47 | 2.52 | 0.1087 | 0.3440 | 0.6923 | 0.0000 | 0.463 |
| 48 | 2.67 | 0.1014 | 0.3209 | 0.6459 | 0.0001 | 0.496 |
| 49 | 2.72 | 0.0856 | 0.2691 | 0.5413 | 0.0003 | 0.591 |
| 50 | 2.77 | 0.0951 | 0.3028 | 0.6098 | 0.0000 | 0.526 |
| 51 | 2.89 | 0.1075 | 0.3327 | 0.6681 | 0.0001 | 0.478 |
| 52 | 2.94 | 0.1070 | 0.3214 | 0.6432 | 0.0004 | 0.495 |
| 53 | 2.95 | 0.1122 | 0.3396 | 0.6804 | 0.0003 | 0.468 |
| 54 | 2.98 | 0.2186 | 0.6718 | 1.3478 | 0.0003 | 0.237 |
| 55 | 3.02 | 0.1162 | 0.3575 | 0.7180 | 0.0000 | 0.445 |
| 56 | 3.04 | 0.1145 | 0.3526 | 0.7085 | 0.0001 | 0.451 |
| 57 | 3.31 | 0.1543 | 0.4789 | 0.9619 | 0.0001 | 0.332 |
| 58 | 3.34 | 0.0862 | 0.2690 | 0.5410 | 0.0002 | 0.591 |
| 59 | 3.34 | 0.0978 | 0.3044 | 0.6121 | 0.0003 | 0.522 |
| 60 | 3.40 | 0.1429 | 0.4400 | 0.8851 | 0.0001 | 0.362 |
| 61 | 3.48 | 0.1629 | 0.5024 | 1.0090 | 0.0002 | 0.317 |
| 62 | 3.48 | 0.1512 | 0.4695 | 0.9440 | 0.0003 | 0.339 |
| 63 | 3.50 | 0.2826 | 0.8697 | 1.7454 | 0.0000 | 0.183 |
| 64 | 3.51 | 0.1294 | 0.3915 | 0.7844 | 0.0001 | 0.406 |
| 65 | 3.63 | 0.2324 | 0.7067 | 1.4164 | 0.0000 | 0.225 |
| 66 | 3.66 | 0.2378 | 0.7098 | 1.4200 | 0.0002 | 0.224 |
| 67 | 3.67 | 0.2588 | 0.7736 | 1.5477 | 0.0001 | 0.206 |
| 68 | 3.73 | 0.3177 | 0.9612 | 1.9254 | 0.0001 | 0.166 |
| 69 | 3.79 | 0.1699 | 0.5065 | 1.0135 | 0.0001 | 0.314 |
| 70 | 3.79 | 0.2081 | 0.6245 | 1.2549 | 0.0001 | 0.255 |
| 71 | 3.88 | 0.1168 | 0.3480 | 0.6964 | 0.0000 | 0.457 |
| 72 | 4.06 | 0.1635 | 0.4900 | 0.9810 | 0.0002 | 0.325 |
| 73 | 4.12 | 0.2764 | 0.8219 | 1.6514 | 0.0000 | 0.194 |
| 74 | 4.35 | 0.1909 | 0.5684 | 1.1387 | 0.0000 | 0.280 |
| 75 | 4.37 | 0.2830 | 0.8378 | 1.6780 | 0.0001 | 0.190 |
| 76 | 4.37 | 0.2795 | 0.8186 | 1.6369 | 0.0000 | 0.194 |
| 77 | 4.46 | 0.3057 | 0.9132 | 1.8363 | 0.0001 | 0.174 |
| 78 | 4.61 | 0.1248 | 0.3685 | 0.7379 | 0.0001 | 0.432 |
| 79 | 4.66 | 0.3112 | 0.9221 | 1.8505 | 0.0001 | 0.173 |
| 80 | 4.68 | 0.1416 | 0.4183 | 0.8373 | 0.0001 | 0.380 |
| 81 | 4.71 | 0.2064 | 0.6047 | 1.2090 | 0.0001 | 0.263 |
| 82 | 4.82 | 0.2081 | 0.6108 | 1.2220 | 0.0001 | 0.261 |
| 83 | 4.84 | 0.2584 | 0.7952 | 1.6037 | 0.0001 | 0.200 |
| 84 | 4.90 | 0.1166 | 0.3411 | 0.6836 | 0.0000 | 0.467 |
| 85 | 5.05 | 0.3199 | 0.9152 | 1.8313 | 0.0002 | 0.174 |
| 86 | 5.09 | 0.2346 | 0.7245 | 1.4595 | 0.0001 | 0.220 |
| 87 | 5.25 | 0.1601 | 0.4990 | 1.0058 | 0.0001 | 0.319 |
| 88 | 5.26 | 0.2262 | 0.6304 | 1.2526 | 0.0002 | 0.252 |
| 89 | 5.29 | 0.1370 | 0.4414 | 0.8935 | 0.0001 | 0.360 |
| 90 | 5.59 | 0.3153 | 0.8708 | 1.7282 | 0.0001 | 0.183 |
| 91 | 6.31 | 0.2045 | 0.6173 | 1.2461 | 0.0001 | 0.258 |
| 92 | 6.34 | 0.2162 | 0.6432 | 1.2961 | 0.0001 | 0.247 |
| 93 | 6.40 | 0.2056 | 0.6175 | 1.2425 | 0.0001 | 0.258 |
| 94 | 6.43 | 0.1951 | 0.5923 | 1.1948 | 0.0000 | 0.269 |
| 95 | 6.85 | 0.2084 | 0.6153 | 1.2467 | 0.0007 | 0.258 |
| 96 | 6.86 | 0.2064 | 0.6044 | 1.2237 | 0.0005 | 0.263 |
| 97 | 7.21 | 0.1615 | 0.4517 | 0.8988 | 0.0001 | 0.352 |
| 98 | 7.22 | 0.1437 | 0.4055 | 0.8076 | 0.0001 | 0.392 |
| 99 | 7.45 | 0.1282 | 0.3686 | 0.7373 | 0.0002 | 0.431 |
| 100 | 7.47 | 0.1283 | 0.3665 | 0.7324 | 0.0002 | 0.434 |
| 101 | 8.13 | 0.1862 | 0.4959 | 0.9824 | 0.0005 | 0.321 |
| 102 | 8.20 | 0.1745 | 0.4719 | 0.9375 | 0.0008 | 0.337 |
| 103 | 8.50 | 0.1668 | 0.4761 | 0.9592 | 0.0009 | 0.334 |
| 104 | 8.55 | 0.1948 | 0.5375 | 1.0765 | 0.0004 | 0.296 |
| 105 | 9.36 | 0.1249 | 0.3144 | 0.6182 | 0.0000 | 0.506 |
| 106 | 9.79 | 0.1366 | 0.3354 | 0.6570 | 0.0000 | 0.474 |
| 107 | 9.90 | 0.1200 | 0.2988 | 0.5868 | 0.0001 | 0.532 |
| 108 | 9.93 | 0.1307 | 0.3267 | 0.6422 | 0.0001 | 0.487 |
| 109 | 10.72 | 0.0095 | 0.0278 | 0.0563 | 0.0000 | 5.72 |
| 110 | 10.83 | 0.0111 | 0.0495 | 0.1071 | 0.0000 | 3.21 |
| 111 | 10.86 | 0.0062 | 0.0194 | 0.0402 | 0.0000 | 8.20 |
| 112 | 10.88 | 0.0206 | 0.1062 | 0.2328 | 0.0000 | 1.50 |
| 113 | 11.04 | 0.0167 | 0.0883 | 0.1930 | 0.0000 | 1.80 |
| 114 | 11.19 | 0.0099 | 0.0523 | 0.1147 | 0.0000 | 3.04 |
| 115 | 11.46 | 0.0323 | 0.1696 | 0.3697 | 0.0000 | 0.938 |
| 116 | 11.83 | 0.0606 | 0.3074 | 0.6655 | 0.0000 | 0.518 |
| 117 | 12.04 | 0.1016 | 0.2774 | 0.5583 | 0.0028 | 0.568 |
| 118 | 12.04 | 0.1008 | 0.2781 | 0.5605 | 0.0029 | 0.567 |
| 119 | 12.20 | 0.0956 | 0.2582 | 0.5230 | 0.0028 | 0.610 |
| 120 | 12.24 | 0.1055 | 0.2731 | 0.5513 | 0.0010 | 0.581 |
| 121 | 12.89 | 0.0598 | 0.1577 | 0.3208 | 0.0010 | 1.00 |
| 122 | 12.90 | 0.0580 | 0.1557 | 0.3177 | 0.0010 | 1.02 |
| 123 | 13.21 | 0.1358 | 0.3501 | 0.7169 | 0.0020 | 0.452 |
| 124 | 13.22 | 0.1433 | 0.3698 | 0.7561 | 0.0021 | 0.428 |
| 125 | 15.49 | 0.1017 | 0.2063 | 0.3964 | 0.0003 | 0.770 |
| 126 | 15.67 | 0.1080 | 0.2132 | 0.4048 | 0.0157 | 0.695 |
| 127 | 15.79 | 0.0381 | 0.0758 | 0.1472 | 0.0091 | 1.88 |
| 128 | 15.83 | 0.1086 | 0.2077 | 0.3911 | 0.0000 | 0.766 |
| 129 | 15.83 | 0.0319 | 0.0659 | 0.1341 | 0.0000 | 2.42 |
| 130 | 15.92 | 0.0210 | 0.0453 | 0.0939 | 0.0013 | 3.41 |
| 131 | 16.01 | 0.0160 | 0.0387 | 0.0884 | 0.0522 | 1.75 |
| 132 | 16.02 | 0.0377 | 0.0735 | 0.1413 | 0.0258 | 1.60 |
| 133 | 16.06 | 0.0500 | 0.0958 | 0.1848 | 0.0499 | 1.09 |
| 134 | 16.08 | 0.0158 | 0.0366 | 0.0776 | 0.0101 | 3.41 |
| 135 | 16.09 | 0.0183 | 0.0385 | 0.0800 | 0.0172 | 2.85 |
| 136 | 16.18 | 0.0486 | 0.0931 | 0.1785 | 0.0158 | 1.46 |
| 137 | 16.38 | 0.0700 | 0.1843 | 0.3901 | 0.0008 | 0.860 |
| 138 | 16.38 | 0.0705 | 0.1800 | 0.3780 | 0.0010 | 0.879 |
| 139 | 16.58 | 0.1595 | 0.3409 | 0.6614 | 0.0071 | 0.457 |
| 140 | 16.58 | 0.1654 | 0.3515 | 0.6808 | 0.0074 | 0.443 |
| 141 | 16.70 | 0.0753 | 0.2380 | 0.5250 | 0.0137 | 0.632 |
| 142 | 16.70 | 0.0723 | 0.2293 | 0.5071 | 0.0137 | 0.655 |
| 143 | 16.80 | 0.0914 | 0.2168 | 0.4410 | 0.0207 | 0.670 |
| 144 | 16.81 | 0.0916 | 0.2180 | 0.4436 | 0.0181 | 0.674 |
| 145 | 17.10 | 0.0583 | 0.1177 | 0.2263 | 0.0002 | 1.35 |
| 146 | 17.10 | 0.0587 | 0.1182 | 0.2273 | 0.0002 | 1.34 |
| 147 | 17.67 | 0.1066 | 0.2299 | 0.4400 | 0.0336 | 0.604 |
| 148 | 17.68 | 0.1071 | 0.2314 | 0.4430 | 0.0343 | 0.599 |
| 149 | 23.49 | 0.0472 | 0.0746 | 0.1321 | 0.0182 | 1.72 |
| 150 | 23.49 | 0.0099 | 0.0178 | 0.0342 | 0.0009 | 8.54 |
| 151 | 23.50 | 0.0281 | 0.0463 | 0.0850 | 0.0040 | 3.16 |
| 152 | 23.54 | 0.1500 | 0.2302 | 0.4007 | 0.0172 | 0.643 |
| 153 | 23.55 | 0.1306 | 0.2006 | 0.3495 | 0.0333 | 0.680 |
| 154 | 23.59 | 0.0807 | 0.1261 | 0.2216 | 0.0671 | 0.824 |
| 155 | 23.62 | 0.0710 | 0.1097 | 0.1919 | 0.0030 | 1.41 |
| 156 | 23.63 | 0.1561 | 0.2385 | 0.4149 | 0.0000 | 0.667 |
| 157 | 28.72 | 0.3221 | 0.5750 | 1.0449 | 0.4235 | 0.159 |
| 158 | 28.86 | 0.1781 | 0.4518 | 0.8901 | 1.4536 | 0.0835 |
| 159 | 28.91 | 0.1873 | 0.4414 | 0.8568 | 1.3872 | 0.0870 |
| 160 | 28.91 | 0.1340 | 0.3712 | 0.7432 | 1.3625 | 0.0918 |
| 161 | 29.76 | 0.2307 | 0.4204 | 0.7665 | 2.4211 | 0.0560 |
| 162 | 29.76 | 0.2276 | 0.4068 | 0.7377 | 2.7520 | 0.0504 |
| 163 | 29.91 | 0.3162 | 0.5439 | 0.9763 | 2.1324 | 0.0595 |
| 164 | 29.92 | 0.2323 | 0.4239 | 0.7731 | 2.0995 | 0.0631 |
| 165 | 30.60 | 0.1231 | 0.4829 | 1.0230 | 0.0000 | 0.330 |
| 166 | 31.32 | 0.1640 | 0.6488 | 1.3806 | 0.1372 | 0.202 |
| 167 | 31.37 | 0.1504 | 0.5599 | 1.1770 | 0.5083 | 0.149 |
| 168 | 31.41 | 0.1677 | 0.5897 | 1.2243 | 1.4608 | 0.0776 |
| 169 | 31.89 | 0.1437 | 0.5329 | 1.1197 | 0.6231 | 0.138 |
| 170 | 32.07 | 0.3675 | 0.7066 | 1.3044 | 0.1929 | 0.177 |
| 171 | 32.28 | 0.1131 | 0.3117 | 0.6240 | 0.4016 | 0.223 |
| 172 | 32.50 | 0.1464 | 0.4037 | 0.7990 | 0.7315 | 0.140 |
| 173 | 32.73 | 0.1367 | 0.3762 | 0.7433 | 0.6365 | 0.157 |
| 174 | 33.19 | 0.2623 | 0.4206 | 0.7230 | 0.1861 | 0.262 |
| 175 | 33.33 | 0.3030 | 0.7268 | 1.3833 | 0.3375 | 0.150 |
| 176 | 33.37 | 0.2614 | 0.4626 | 0.8204 | 0.3014 | 0.208 |
| 177 | 33.71 | 0.3111 | 0.7150 | 1.3465 | 0.5998 | 0.121 |
| 178 | 34.48 | 0.2237 | 0.4630 | 0.8495 | 0.1169 | 0.274 |
| 179 | 35.05 | 0.2586 | 0.5453 | 1.0042 | 0.0343 | 0.275 |
| 180 | 35.58 | 0.1898 | 0.3966 | 0.7277 | 0.0000 | 0.401 |

Over the whole mesh at 300 K, with the branches numbered by frequency and the means weighted by heat capacity:

| Branch | Mean THz | Heat capacity (kJ/(m³ K)) | Mean speed (km/s) | Mean width (THz) | Particle conductivity (mW/(m K)) |
| --- | --- | --- | --- | --- | --- |
| 1 | 0.62 | 17.6 | 0.621 | 0.1255 | 16.3 |
| 2 | 0.73 | 17.6 | 0.646 | 0.1463 | 18.9 |
| 3 | 0.79 | 17.6 | 0.625 | 0.1117 | 14.6 |
| 4 | 0.84 | 17.8 | 0.603 | 0.0997 | 6.7 |
| 5 | 0.91 | 17.8 | 0.456 | 0.1120 | 2.7 |
| 6 | 0.97 | 17.8 | 0.392 | 0.1096 | 2.2 |
| 7 | 1.04 | 17.8 | 0.470 | 0.1264 | 4.9 |
| 8 | 1.08 | 17.7 | 0.443 | 0.1358 | 2.8 |
| 9 | 1.13 | 17.7 | 0.395 | 0.1461 | 1.2 |
| 10 | 1.18 | 17.7 | 0.401 | 0.1359 | 1.5 |
| 11 | 1.23 | 17.7 | 0.398 | 0.1426 | 1.5 |
| 12 | 1.26 | 17.7 | 0.409 | 0.1459 | 1.5 |
| 13 | 1.31 | 17.7 | 0.471 | 0.1444 | 1.9 |
| 14 | 1.34 | 17.7 | 0.437 | 0.1707 | 1.8 |
| 15 | 1.38 | 17.7 | 0.365 | 0.1600 | 1.0 |
| 16 | 1.42 | 17.7 | 0.390 | 0.1619 | 1.3 |
| 17 | 1.46 | 17.7 | 0.396 | 0.1821 | 1.2 |
| 18 | 1.49 | 17.7 | 0.425 | 0.1866 | 1.4 |
| 19 | 1.53 | 17.7 | 0.408 | 0.1821 | 1.2 |
| 20 | 1.57 | 17.7 | 0.408 | 0.1900 | 1.1 |
| 21 | 1.65 | 17.7 | 0.356 | 0.1979 | 0.8 |
| 22 | 1.68 | 17.7 | 0.328 | 0.2036 | 0.7 |
| 23 | 1.73 | 17.7 | 0.426 | 0.2304 | 1.3 |
| 24 | 1.77 | 17.7 | 0.419 | 0.2258 | 1.0 |
| 25 | 1.82 | 17.7 | 0.393 | 0.2123 | 1.2 |
| 26 | 1.85 | 17.7 | 0.350 | 0.2359 | 0.7 |
| 27 | 1.90 | 17.7 | 0.260 | 0.2327 | 0.5 |
| 28 | 1.94 | 17.7 | 0.355 | 0.2518 | 1.4 |
| 29 | 1.98 | 17.6 | 0.285 | 0.2322 | 0.4 |
| 30 | 2.01 | 17.6 | 0.281 | 0.2575 | 0.4 |
| 31 | 2.05 | 17.6 | 0.335 | 0.2345 | 0.7 |
| 32 | 2.08 | 17.6 | 0.282 | 0.2537 | 0.4 |
| 33 | 2.12 | 17.6 | 0.367 | 0.2579 | 0.7 |
| 34 | 2.15 | 17.6 | 0.268 | 0.2827 | 0.3 |
| 35 | 2.20 | 17.6 | 0.369 | 0.2734 | 0.6 |
| 36 | 2.22 | 17.6 | 0.352 | 0.2868 | 0.5 |
| 37 | 2.26 | 17.6 | 0.284 | 0.2882 | 0.4 |
| 38 | 2.30 | 17.6 | 0.403 | 0.2953 | 0.7 |
| 39 | 2.36 | 17.6 | 0.346 | 0.2660 | 0.5 |
| 40 | 2.39 | 17.6 | 0.311 | 0.2975 | 0.4 |
| 41 | 2.43 | 17.6 | 0.184 | 0.2781 | 0.1 |
| 42 | 2.45 | 17.6 | 0.316 | 0.3141 | 0.4 |
| 43 | 2.50 | 17.6 | 0.335 | 0.3227 | 0.4 |
| 44 | 2.53 | 17.6 | 0.304 | 0.3035 | 0.4 |
| 45 | 2.58 | 17.5 | 0.324 | 0.2971 | 0.4 |
| 46 | 2.62 | 17.5 | 0.381 | 0.3547 | 0.5 |
| 47 | 2.67 | 17.5 | 0.272 | 0.3343 | 0.3 |
| 48 | 2.71 | 17.5 | 0.313 | 0.3323 | 0.3 |
| 49 | 2.78 | 17.5 | 0.376 | 0.4062 | 0.4 |
| 50 | 2.82 | 17.5 | 0.271 | 0.3995 | 0.2 |
| 51 | 2.87 | 17.5 | 0.319 | 0.4100 | 0.4 |
| 52 | 2.91 | 17.5 | 0.335 | 0.3793 | 0.4 |
| 53 | 2.95 | 17.5 | 0.221 | 0.3540 | 0.2 |
| 54 | 2.98 | 17.5 | 0.201 | 0.4088 | 0.1 |
| 55 | 3.05 | 17.4 | 0.341 | 0.4126 | 0.3 |
| 56 | 3.09 | 17.4 | 0.351 | 0.4338 | 0.4 |
| 57 | 3.18 | 17.4 | 0.443 | 0.4442 | 0.6 |
| 58 | 3.21 | 17.4 | 0.370 | 0.4143 | 0.5 |
| 59 | 3.26 | 17.4 | 0.437 | 0.4517 | 0.5 |
| 60 | 3.30 | 17.4 | 0.461 | 0.4646 | 0.5 |
| 61 | 3.35 | 17.4 | 0.370 | 0.4576 | 0.3 |
| 62 | 3.38 | 17.4 | 0.380 | 0.4631 | 0.4 |
| 63 | 3.46 | 17.3 | 0.301 | 0.5179 | 0.2 |
| 64 | 3.50 | 17.3 | 0.245 | 0.5442 | 0.1 |
| 65 | 3.56 | 17.3 | 0.280 | 0.5912 | 0.2 |
| 66 | 3.61 | 17.3 | 0.310 | 0.6266 | 0.2 |
| 67 | 3.67 | 17.3 | 0.456 | 0.6477 | 0.3 |
| 68 | 3.74 | 17.3 | 0.334 | 0.6609 | 0.2 |
| 69 | 3.86 | 17.2 | 0.486 | 0.6140 | 0.4 |
| 70 | 3.93 | 17.2 | 0.409 | 0.5925 | 0.3 |
| 71 | 3.99 | 17.2 | 0.442 | 0.5369 | 0.4 |
| 72 | 4.06 | 17.2 | 0.551 | 0.6161 | 0.7 |
| 73 | 4.15 | 17.2 | 0.300 | 0.6577 | 0.2 |
| 74 | 4.24 | 17.1 | 0.526 | 0.6610 | 0.6 |
| 75 | 4.38 | 17.1 | 0.499 | 0.7626 | 0.4 |
| 76 | 4.46 | 17.1 | 0.485 | 0.6782 | 0.5 |
| 77 | 4.54 | 17.0 | 0.441 | 0.6012 | 0.4 |
| 78 | 4.62 | 17.0 | 0.272 | 0.6763 | 0.1 |
| 79 | 4.70 | 17.0 | 0.283 | 0.5918 | 0.2 |
| 80 | 4.73 | 17.0 | 0.303 | 0.5632 | 0.2 |
| 81 | 4.83 | 16.9 | 0.386 | 0.6041 | 0.3 |
| 82 | 4.88 | 16.9 | 0.397 | 0.6017 | 0.3 |
| 83 | 4.99 | 16.9 | 0.354 | 0.6209 | 0.2 |
| 84 | 5.03 | 16.9 | 0.427 | 0.6404 | 0.3 |
| 85 | 5.16 | 16.8 | 0.380 | 0.7071 | 0.3 |
| 86 | 5.23 | 16.8 | 0.469 | 0.7356 | 0.3 |
| 87 | 5.27 | 16.8 | 0.406 | 0.6691 | 0.3 |
| 88 | 5.36 | 16.7 | 0.390 | 0.6363 | 0.3 |
| 89 | 5.57 | 16.7 | 0.648 | 0.5004 | 1.0 |
| 90 | 5.63 | 16.6 | 0.536 | 0.5426 | 0.7 |
| 91 | 6.12 | 16.4 | 0.675 | 0.5449 | 1.0 |
| 92 | 6.14 | 16.4 | 0.709 | 0.5444 | 1.1 |
| 93 | 6.73 | 16.2 | 0.469 | 0.5245 | 0.5 |
| 94 | 6.75 | 16.2 | 0.387 | 0.5185 | 0.3 |
| 95 | 6.95 | 16.1 | 0.425 | 0.5105 | 0.6 |
| 96 | 6.97 | 16.1 | 0.488 | 0.5077 | 0.6 |
| 97 | 7.27 | 15.9 | 0.428 | 0.4214 | 0.5 |
| 98 | 7.29 | 15.9 | 0.396 | 0.4224 | 0.5 |
| 99 | 7.60 | 15.8 | 0.451 | 0.3626 | 0.6 |
| 100 | 7.64 | 15.7 | 0.454 | 0.3662 | 0.6 |
| 101 | 7.94 | 15.6 | 0.636 | 0.4558 | 0.9 |
| 102 | 7.97 | 15.6 | 0.701 | 0.4543 | 1.0 |
| 103 | 8.29 | 15.4 | 0.525 | 0.5111 | 0.5 |
| 104 | 8.32 | 15.4 | 0.590 | 0.5114 | 0.6 |
| 105 | 9.51 | 14.7 | 0.354 | 0.2911 | 0.6 |
| 106 | 9.58 | 14.7 | 0.310 | 0.2886 | 0.4 |
| 107 | 9.78 | 14.6 | 0.274 | 0.2859 | 0.3 |
| 108 | 9.82 | 14.5 | 0.292 | 0.2891 | 0.4 |
| 109 | 10.72 | 14.0 | 0.262 | 0.0483 | 1.3 |
| 110 | 10.84 | 13.9 | 0.219 | 0.0487 | 0.9 |
| 111 | 10.94 | 13.9 | 0.269 | 0.0584 | 1.3 |
| 112 | 11.00 | 13.8 | 0.327 | 0.0666 | 1.5 |
| 113 | 11.14 | 13.7 | 0.338 | 0.0875 | 1.6 |
| 114 | 11.19 | 13.7 | 0.448 | 0.0879 | 1.9 |
| 115 | 11.49 | 13.5 | 0.444 | 0.1558 | 1.2 |
| 116 | 11.62 | 13.4 | 0.475 | 0.2103 | 1.2 |
| 117 | 11.91 | 13.3 | 0.303 | 0.3062 | 0.3 |
| 118 | 11.92 | 13.3 | 0.293 | 0.2954 | 0.2 |
| 119 | 12.13 | 13.1 | 0.269 | 0.2524 | 0.3 |
| 120 | 12.14 | 13.1 | 0.289 | 0.2558 | 0.3 |
| 121 | 12.83 | 12.7 | 0.553 | 0.2056 | 1.3 |
| 122 | 12.84 | 12.7 | 0.547 | 0.2036 | 1.3 |
| 123 | 13.20 | 12.4 | 0.248 | 0.3562 | 0.2 |
| 124 | 13.20 | 12.4 | 0.262 | 0.3585 | 0.2 |
| 125 | 15.55 | 10.9 | 0.194 | 0.2283 | 0.1 |
| 126 | 15.62 | 10.8 | 0.129 | 0.2128 | 0.1 |
| 127 | 15.69 | 10.8 | 0.180 | 0.2533 | 0.1 |
| 128 | 15.74 | 10.8 | 0.168 | 0.1665 | 0.2 |
| 129 | 15.96 | 10.6 | 0.149 | 0.1091 | 0.2 |
| 130 | 15.99 | 10.6 | 0.156 | 0.0820 | 0.2 |
| 131 | 16.03 | 10.6 | 0.131 | 0.0911 | 0.1 |
| 132 | 16.05 | 10.6 | 0.093 | 0.0936 | 0.1 |
| 133 | 16.08 | 10.5 | 0.118 | 0.1047 | 0.2 |
| 134 | 16.12 | 10.5 | 0.118 | 0.0905 | 0.1 |
| 135 | 16.14 | 10.5 | 0.122 | 0.0841 | 0.1 |
| 136 | 16.17 | 10.5 | 0.103 | 0.1176 | 0.1 |
| 137 | 16.48 | 10.3 | 0.150 | 0.1821 | 0.1 |
| 138 | 16.48 | 10.3 | 0.147 | 0.1824 | 0.1 |
| 139 | 16.60 | 10.2 | 0.091 | 0.2339 | 0.0 |
| 140 | 16.61 | 10.2 | 0.084 | 0.2255 | 0.0 |
| 141 | 16.73 | 10.1 | 0.202 | 0.2398 | 0.1 |
| 142 | 16.74 | 10.1 | 0.198 | 0.2394 | 0.1 |
| 143 | 16.84 | 10.0 | 0.236 | 0.2091 | 0.2 |
| 144 | 16.84 | 10.0 | 0.237 | 0.2083 | 0.2 |
| 145 | 17.30 | 9.7 | 0.313 | 0.1465 | 0.5 |
| 146 | 17.31 | 9.7 | 0.316 | 0.1468 | 0.5 |
| 147 | 17.64 | 9.5 | 0.218 | 0.2164 | 0.2 |
| 148 | 17.64 | 9.5 | 0.218 | 0.2229 | 0.1 |
| 149 | 23.48 | 6.2 | 0.061 | 0.1617 | 0.0 |
| 150 | 23.49 | 6.1 | 0.060 | 0.1528 | 0.0 |
| 151 | 23.50 | 6.1 | 0.050 | 0.0967 | 0.0 |
| 152 | 23.51 | 6.1 | 0.058 | 0.1584 | 0.0 |
| 153 | 23.53 | 6.1 | 0.072 | 0.1216 | 0.0 |
| 154 | 23.56 | 6.1 | 0.080 | 0.1849 | 0.0 |
| 155 | 23.57 | 6.1 | 0.077 | 0.1764 | 0.0 |
| 156 | 23.59 | 6.1 | 0.082 | 0.0761 | 0.1 |
| 157 | 29.19 | 3.7 | 0.799 | 1.9122 | 0.1 |
| 158 | 29.22 | 3.7 | 0.782 | 1.8335 | 0.1 |
| 159 | 29.32 | 3.7 | 0.792 | 1.5065 | 0.2 |
| 160 | 29.36 | 3.6 | 0.801 | 1.6652 | 0.2 |
| 161 | 29.83 | 3.5 | 0.465 | 2.0869 | 0.0 |
| 162 | 29.85 | 3.5 | 0.510 | 2.0308 | 0.0 |
| 163 | 29.91 | 3.5 | 0.500 | 2.7039 | 0.0 |
| 164 | 29.96 | 3.4 | 0.543 | 2.1414 | 0.1 |
| 165 | 31.25 | 3.0 | 0.846 | 1.0616 | 0.2 |
| 166 | 31.46 | 3.0 | 0.705 | 1.5605 | 0.1 |
| 167 | 31.67 | 2.9 | 0.729 | 1.5905 | 0.1 |
| 168 | 31.87 | 2.9 | 0.745 | 1.5345 | 0.1 |
| 169 | 32.17 | 2.8 | 0.545 | 1.3369 | 0.0 |
| 170 | 32.29 | 2.7 | 0.515 | 1.4220 | 0.0 |
| 171 | 32.45 | 2.7 | 0.792 | 1.1507 | 0.1 |
| 172 | 32.58 | 2.7 | 0.774 | 1.0985 | 0.1 |
| 173 | 32.76 | 2.6 | 0.848 | 1.1671 | 0.1 |
| 174 | 32.87 | 2.6 | 0.733 | 1.0759 | 0.1 |
| 175 | 33.05 | 2.5 | 0.821 | 1.2273 | 0.1 |
| 176 | 33.21 | 2.5 | 0.832 | 1.2245 | 0.1 |
| 177 | 33.60 | 2.4 | 1.229 | 1.0524 | 0.5 |
| 178 | 33.82 | 2.3 | 1.434 | 0.9382 | 0.4 |
| 179 | 34.33 | 2.2 | 1.406 | 1.1350 | 0.3 |
| 180 | 34.62 | 2.2 | 1.478 | 0.8913 | 0.4 |

The heat capacity comes to 2.43 MJ/(m³ K), and the last column to 0.151 W/(m K). The mean mode moves at 0.37 km/s and has a width of 0.37 THz, against a mean spacing between branches of 35.45/180 = 0.20 THz. Weighted by the particle conductivity, the median speed is 0.89 km/s, the median lifetime 1.5 ps and the median mean free path 0.99 nm.

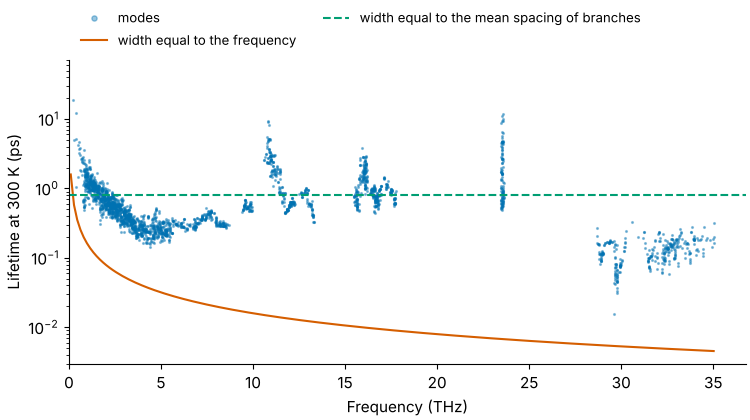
The lifetimes at 300 K of 2,500 modes of S3, picked at random from the mesh's distinct wave vectors. Modes below the dashed line overlap their neighbours, as do some above it where branches crowd. Below the solid line a mode would hardly oscillate, and none of those drawn lies there.

#### The conductivity

Conductivities are in W/(m K). x, y and z are the Cartesian axes in which the conventional cell's unit vectors are a = (−1.000, 0.000, 0.000), b = (0.000, −1.000, 0.000), c = (−0.009, 0.000, 1.000).

| T (K) | xx | yy | zz | yz | xz | xy | Mean as particles | Mean between branches | Mean in total | Width ÷ frequency, capped at 100%, mean by heat capacity |
| --- | --- | --- | --- | --- | --- | --- | --- | --- | --- | --- |
| 50 | 0.896 | 1.032 | 0.983 | 0.000 | 0.153 | 0.000 | 0.798 | 0.173 | 0.970 | 1.9% |
| 100 | 0.612 | 0.811 | 0.580 | 0.000 | 0.094 | 0.000 | 0.385 | 0.283 | 0.668 | 4.0% |
| 150 | 0.555 | 0.764 | 0.499 | 0.000 | 0.076 | 0.000 | 0.270 | 0.335 | 0.606 | 5.6% |
| 200 | 0.531 | 0.735 | 0.471 | 0.000 | 0.066 | 0.000 | 0.212 | 0.367 | 0.579 | 7.0% |
| 300 | 0.519 | 0.700 | 0.467 | 0.000 | 0.054 | 0.000 | 0.151 | 0.411 | 0.562 | 9.5% |
| 400 | 0.524 | 0.684 | 0.482 | 0.000 | 0.047 | 0.000 | 0.120 | 0.444 | 0.563 | 11.8% |
| 500 | 0.534 | 0.676 | 0.500 | 0.000 | 0.044 | 0.000 | 0.100 | 0.470 | 0.570 | 14.2% |
| 600 | 0.544 | 0.671 | 0.518 | 0.000 | 0.041 | 0.000 | 0.087 | 0.491 | 0.577 | 16.6% |
| 750 | 0.557 | 0.669 | 0.540 | 0.000 | 0.039 | 0.000 | 0.072 | 0.516 | 0.589 | 20.2% |
| 900 | 0.570 | 0.670 | 0.559 | 0.000 | 0.039 | 0.000 | 0.062 | 0.538 | 0.600 | 23.9% |

At 300 K the principal values are 0.433, 0.553 and 0.700, and the terms between branches give 73% of the mean. From 300 to 600 K the mean goes as T to the power 0.04, where particles with a classical heat capacity would give −1. The value at 50 K hangs on few modes, and is the least sure.

With the heat capacity C, the mean conductivity gives the diffusivity κ/C, which sets how fast a change of temperature spreads, and the effusivity √(κC), which sets how much heat a surface takes up.

| T (K) | κ (W/(m K)) | C (MJ/(m³ K)) | Diffusivity (mm²/s) | Effusivity (W √s/(m² K)) |
| --- | --- | --- | --- | --- |
| 100 | 0.668 | 1.51 | 0.443 | 1000 |
| 300 | 0.562 | 2.43 | 0.231 | 1170 |
| 600 | 0.577 | 2.90 | 0.199 | 1290 |

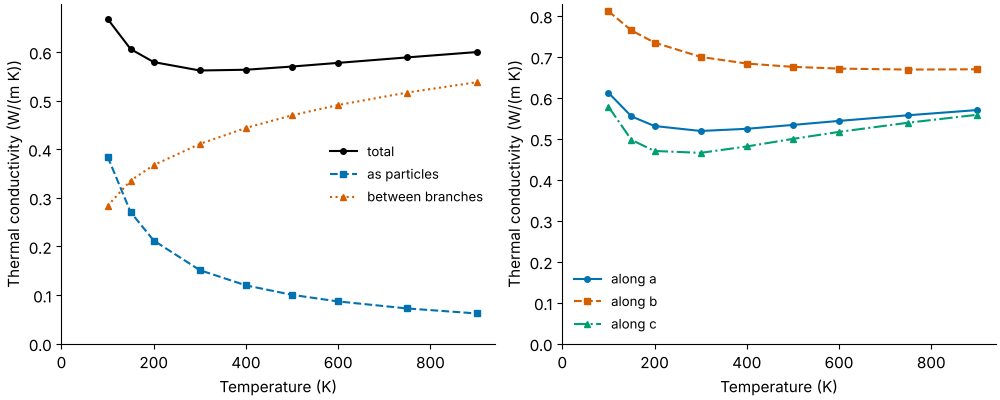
The lattice's thermal conductivity of S3, from the first run (on a mesh, with Lorentzian lines), as the mean over directions with its two parts (left), and in total along the conventional cell's axes (right).

#### Which phonons carry it

| Frequency (THz) | Particle conductivity at 300 K (mW/(m K)) |
| --- | --- |
| 0.00 to 1.78 | 89.9 |
| 1.78 to 3.56 | 18.0 |
| 3.56 to 5.34 | 7.2 |
| 5.34 to 7.12 | 6.1 |
| 7.12 to 8.90 | 5.3 |
| 8.90 to 10.68 | 2.1 |
| 10.68 to 12.45 | 11.7 |
| 12.45 to 14.23 | 3.1 |
| 14.23 to 16.01 | 0.8 |
| 16.01 to 17.79 | 2.9 |
| 17.79 to 19.57 | 0.0 |
| 19.57 to 21.35 | 0.0 |
| 21.35 to 23.13 | 0.0 |
| 23.13 to 24.91 | 0.2 |
| 24.91 to 26.69 | 0.0 |
| 26.69 to 28.47 | 0.0 |
| 28.47 to 30.25 | 0.8 |
| 30.25 to 32.03 | 0.5 |
| 32.03 to 33.81 | 1.1 |
| 33.81 to 35.59 | 1.3 |

| Mean free path up to (nm) | Share of the particle conductivity |
| --- | --- |
| 0.060 | 0.4% |
| 0.12 | 3.3% |
| 0.24 | 15.0% |
| 0.48 | 33.5% |
| 0.96 | 49.5% |
| 1.9 | 61.1% |
| 3.9 | 71.0% |
| 7.7 | 81.5% |
| 15 | 85.6% |
| 31 | 88.9% |

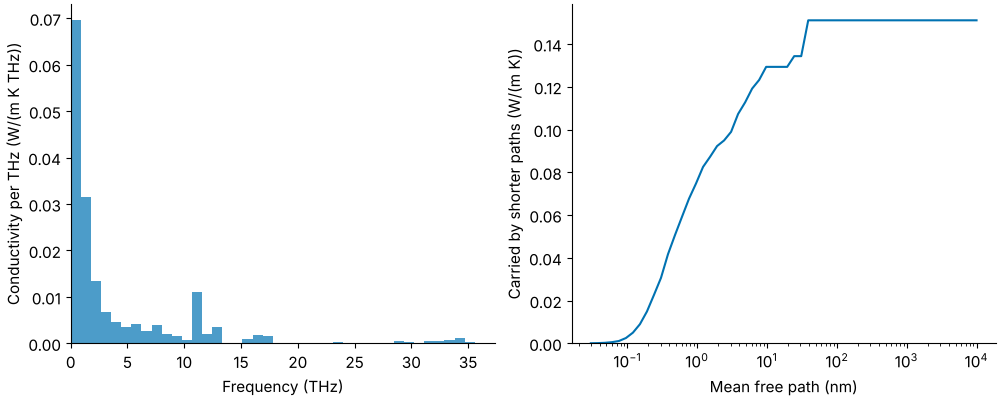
Which phonons of S3 carry the particle part of the conductivity at 300 K, by frequency (left) and accumulated over mean free path (right). Half of it comes from under 1.3 THz, and half from paths shorter than 0.99 nm.

Walls a distance L apart add a rate of about v/L to each mode. This is the mean conductivity with them, taking the terms between branches as unchanged, beside that of an isotopically pure crystal.

| T (K) | Large crystal | L = 10 nm | L = 30 nm | L = 100 nm | L = 1,000 nm | No isotopes |
| --- | --- | --- | --- | --- | --- | --- |
| 100 | 0.668 | 0.501 | 0.560 | 0.611 | 0.659 | 0.668 |
| 300 | 0.562 | 0.529 | 0.544 | 0.554 | 0.561 | 0.570 |
| 600 | 0.577 | 0.566 | 0.572 | 0.575 | 0.577 | unbounded in this theory |

#### Convergence

At 300 K, as means over directions in W/(m K):

| Run | Wave vectors | Range of the constants (Å) | As particles | Between branches | Total |
| --- | --- | --- | --- | --- | --- |
| Main | 84 | 5.29 | 0.151 | 0.411 | 0.562 |
| Coarser mesh | 24 | 5.29 | 0.108 | 0.416 | 0.524 |
| Coarser mesh and shorter range | 24 | 4.34 | 0.104 | 0.417 | 0.521 |

The runs' differences give an error bar on the mean at 300 K. Where the finer mesh gives more, what a mesh misses is taken to go as its spacing.

| Source | Arithmetic | Change (W/(m K)) |
| --- | --- | --- |
| Mesh, carried on to an endless one | (0.562 − 0.524)/(∛(84/24) − 1) | 0.073 |
| Range of the constants | 0.521 − 0.524 | −0.003 |

The root of the sum of their squares is 0.073 W/(m K).

A finite mesh misses the longest sound waves, and relaxation times treat collisions that keep the crystal momentum as if they resisted the flow. Both tend to make the value too low, and leaving out four-phonon scattering and defects makes it too high.

### The polymorph's values

At 300 K the mean is 0.56 ± 0.07 W/(m K). That bar is the mean's alone, and covers the mesh and the range of the third-order constants, but those constants weren't tested against DFT for S3. It doesn't cover the harmonic supercell's size, four-phonon scattering, the shift of frequencies with temperature or defects, which may matter more.

At 300 K S3 conducts 0.519, 0.700 and 0.466 W/(m K) along its conventional axes a, b and c. Half of its particle part comes from mean free paths under 0.99 nm, and grains of 30 nm would bring the mean down to 0.544 W/(m K).

A screw axis or glide plane pairs bands on the zone's faces. Where the mesh has points there, their heat can be counted as coherence, so that share may be too high and the particle part too low. The total is hardly affected, but the figures for grains and free paths rest on the particle part. The formula for the coherence counts beating within one layer, chain or molecular unit as flow, even where no force joins that unit to the next. So it can overstate the conductivity across weak bonds, and with it the mean, which the bar doesn't cover. In S3 the modes' widths at 300 K average 9% of their frequencies, counting none as over 100%, and modes wider than their frequency hold 0.0% of the heat capacity. The theory takes the widths to be small, so the value is far rougher than its bar. With the force constants interpolated between the supercell's own wave vectors, S3 has imaginary modes down to 0.03i THz, which are left out of any sum that meets them. They may be artefacts of that interpolation. In S3 55% of the rms force at 600 K isn't harmonic, so its values at that temperature and above are rough. For Ag in S3 48% of the rms force isn't harmonic at 300 K, so that element's motion is rough from there. No separate long-range electric term is added to the phonons, so the splitting of longitudinal from transverse optical modes is missing at Γ and rough near it. The values are for a perfect crystal, and assume that the phase survives at each temperature.

The terms between branches here have Lorentzian lines, which overstate the pairs of modes that lie far apart in frequency. A rough test took the modes as damped oscillators instead, with 16 wave vectors, a small supercell and the widths found before. At 300 K it lowers the mean conductivity of S3 by 11%, or 13% in the worst direction. So the values with Lorentzians are probably too high by about that much, which their bars don't cover.

## Inelastic neutron scattering of polymorph S3

The phonons here are calculated in the learned interatomic potential that was used for the structure search.

A neutron that creates a phonon loses that phonon's energy, so the scattering at each momentum transfer Q maps the spectrum. For one mode of angular frequency ω and eigenvector e, the strength is |Σ b·exp(−Q·U·Q/2)·(Q·e)/√m|²·(n + 1)·ħ/(2ω). Σ runs over the primitive cell's N atoms, b is the natural element's coherent scattering length in pymatgen's table, U the atom's mean square displacement, m its mass and n the mode's occupation. The dynamical matrix is taken at Q with the atoms' positions in its phases, so e already holds the phase factor through which the atoms interfere. S(Q, E) is the sum of the strengths in an energy bin, averaged over the directions of Q, and divided by N and by the bin's width. Modes under 0.1 THz are left out.

### Polymorph S3

The phonons are the learned potential's, from a supercell of 2700 atoms. In each of 40 shells of Q, 0.25 1/Å thick, 100 vectors were drawn at random. The table gives S(Q, E) in thousandths of fm² per meV and atom, averaged over ranges of Q in 1/Å. Empty rows are skipped. Below the optical modes the scattering comes from few of the vectors, and is the least sure. Warming fills the low modes, but its thermal factor also weakens every one-phonon line, so the warm spectrum can lie under the cold one at high energies.

| Energy (meV) | 20 K, Q 0 to 2 | 20 K, Q 2 to 4 | 20 K, Q 4 to 6 | 20 K, Q 6 to 8 | 20 K, Q 8 to 10 | 300 K, Q 2 to 10 |
| --- | --- | --- | --- | --- | --- | --- |
| 0.0 to 2.6 | 1.4 | 23.2 | 87.1 | 86.1 | 152.6 | 318.0 |
| 2.6 to 5.2 | 5.0 | 76.0 | 189.2 | 298.8 | 454.6 | 542.2 |
| 5.2 to 7.8 | 5.1 | 59.8 | 147.7 | 248.8 | 371.2 | 302.4 |
| 7.8 to 10.3 | 5.8 | 61.3 | 153.0 | 249.4 | 371.7 | 235.7 |
| 10.3 to 12.9 | 6.3 | 52.5 | 125.4 | 206.4 | 311.6 | 153.9 |
| 12.9 to 15.5 | 5.7 | 40.9 | 100.5 | 165.4 | 242.9 | 106.4 |
| 15.5 to 18.1 | 4.0 | 24.9 | 64.5 | 102.9 | 151.7 | 57.8 |
| 18.1 to 20.7 | 4.9 | 25.2 | 64.1 | 103.0 | 159.0 | 57.5 |
| 20.7 to 23.3 | 3.5 | 17.7 | 45.2 | 74.8 | 112.4 | 38.3 |
| 23.3 to 25.8 | 0.9 | 4.7 | 12.9 | 20.2 | 30.0 | 10.9 |
| 25.8 to 28.4 | 1.2 | 6.0 | 16.9 | 27.0 | 38.1 | 12.6 |
| 28.4 to 31.0 | 1.3 | 7.5 | 20.8 | 32.4 | 49.0 | 14.5 |
| 31.0 to 33.6 | 1.2 | 6.1 | 19.1 | 27.3 | 40.9 | 12.8 |
| 33.6 to 36.2 | 0.7 | 3.4 | 10.3 | 17.4 | 25.9 | 7.5 |
| 36.2 to 38.8 | 0.0 | 0.0 | 0.0 | 0.1 | 0.2 | 0.0 |
| 38.8 to 41.3 | 1.1 | 5.6 | 15.9 | 25.2 | 38.6 | 10.1 |
| 41.3 to 43.9 | 0.0 | 0.2 | 0.4 | 0.7 | 1.2 | 0.2 |
| 43.9 to 46.5 | 1.2 | 7.8 | 20.6 | 32.4 | 43.2 | 9.5 |
| 46.5 to 49.1 | 0.9 | 3.8 | 11.7 | 18.6 | 26.1 | 5.6 |
| 49.1 to 51.7 | 0.8 | 4.1 | 12.6 | 19.4 | 28.2 | 7.0 |
| 51.7 to 54.3 | 0.5 | 2.7 | 8.3 | 12.4 | 16.2 | 4.4 |
| 54.3 to 56.9 | 0.4 | 1.9 | 6.1 | 9.3 | 14.1 | 3.3 |
| 62.0 to 64.6 | 0.1 | 1.0 | 5.1 | 6.4 | 9.6 | 2.1 |
| 64.6 to 67.2 | 1.4 | 6.4 | 32.7 | 44.5 | 65.0 | 13.6 |
| 67.2 to 69.8 | 1.1 | 5.1 | 23.5 | 32.8 | 49.9 | 12.4 |
| 69.8 to 72.4 | 0.5 | 2.4 | 8.6 | 13.0 | 20.0 | 5.0 |
| 72.4 to 74.9 | 0.4 | 1.4 | 5.3 | 9.5 | 12.1 | 3.3 |
| 95.6 to 98.2 | 1.9 | 3.9 | 16.7 | 26.9 | 34.2 | 8.4 |
| 116.3 to 118.9 | 0.0 | 0.1 | 0.2 | 0.6 | 0.6 | 0.2 |
| 118.9 to 121.5 | 0.2 | 2.1 | 3.6 | 7.8 | 11.0 | 3.1 |
| 121.5 to 124.0 | 0.4 | 5.6 | 8.0 | 18.8 | 24.5 | 7.3 |
| 124.0 to 126.6 | 0.1 | 1.1 | 1.6 | 4.6 | 5.9 | 1.7 |
| 126.6 to 129.2 | 0.0 | 0.5 | 0.7 | 1.8 | 1.9 | 0.6 |
| 129.2 to 131.8 | 0.3 | 3.2 | 4.3 | 11.1 | 14.1 | 3.6 |
| 131.8 to 134.4 | 0.3 | 3.6 | 5.0 | 13.6 | 16.6 | 4.4 |
| 134.4 to 137.0 | 0.3 | 4.3 | 5.8 | 15.3 | 19.4 | 5.2 |
| 137.0 to 139.5 | 0.2 | 1.9 | 2.5 | 7.6 | 9.5 | 2.4 |
| 139.5 to 142.1 | 0.1 | 1.7 | 2.3 | 5.5 | 7.3 | 1.9 |
| 142.1 to 144.7 | 0.1 | 1.1 | 1.3 | 3.8 | 4.8 | 1.3 |
| 144.7 to 147.3 | 0.0 | 0.2 | 0.2 | 0.6 | 0.9 | 0.2 |

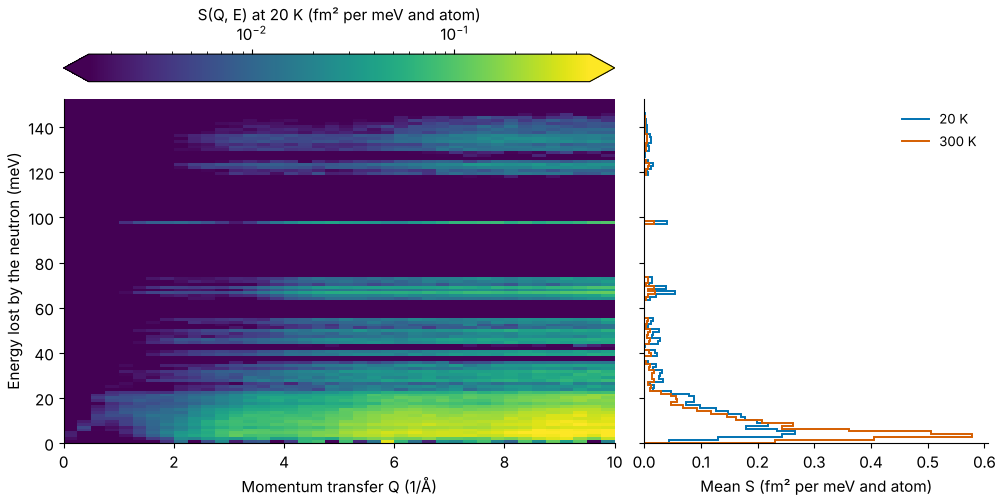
The coherent one-phonon scattering by a powder of S3 at 20 K (left, on a logarithmic scale), and its mean over Q from 2 to 10 1/Å at two temperatures (right). The speckle comes from sampling 100 vectors in each shell of Q.

These are the peaks of the mean spectrum at 20 K. A peak is a bin, 1.29 meV wide, that stands over three combined standard errors above the dip between it and any higher one. The search starts after the first bin that lies wholly above 0.1 THz, and at most the ten highest are listed.

| Energy (meV) | THz | S (fm² per meV and atom) | Standard error of S over ten batches of directions |
| --- | --- | --- | --- |
| 4.5 | 1.09 | 0.2663 | ±0.0039 |
| 8.4 | 2.03 | 0.2181 | ±0.0035 |
| 18.7 | 4.53 | 0.0883 | ±0.0015 |
| 27.8 | 6.72 | 0.0328 | ±0.0010 |
| 31.7 | 7.65 | 0.0315 | ±0.0006 |
| 45.9 | 11.09 | 0.0279 | ±0.0006 |
| 49.7 | 12.03 | 0.0255 | ±0.0008 |
| 66.5 | 16.09 | 0.0537 | ±0.0005 |
| 69.1 | 16.72 | 0.0392 | ±0.0007 |
| 97.6 | 23.59 | 0.0409 | ±0.0007 |

### Limits

As a test, six supercells were drawn from the harmonic phonons' own distribution of displacements, with zero-point motion. This is the rms force that the harmonic constants miss in them, as a share of the whole, at the first of 100, 300 and 600 K where it passes 40%. The test's supercell is smaller than the phonons', and has harmonic constants of its own. A large share need not shift an element's mean frequency much.

| T (K) | All atoms of S3 | B | O | F | Ag |
| --- | --- | --- | --- | --- | --- |
| 300 | 36% | 25% | 34% | 43% | 48% |
| 600 | 55% | 35% | 47% | 63% | 64% |

The bars cover the sampling alone. Incoherent scattering, absorption, scattering by several phonons and the modes' widths are left out, as is which Q and E an instrument can reach. With the force constants interpolated between the supercell's own wave vectors, S3 has imaginary modes down to 0.03i THz, which are left out of any sum that meets them. They may be artefacts of that interpolation. In S3 55% of the rms force at 600 K isn't harmonic, so its values at that temperature and above are rough. For Ag in S3 48% of the rms force isn't harmonic at 300 K, so that element's motion is rough from there. No separate long-range electric term is added to the phonons, so the splitting of longitudinal from transverse optical modes is missing at Γ and rough near it. Neutrons are strongly absorbed by natural B, and that absorption is left out.

## Powder patterns and thermal motion of polymorph S3

DFT here is VASP in r²SCAN+rVV10.

The phonons here are calculated in the learned interatomic potential that was used for the structure search.

A powder pattern is how a laboratory would recognise the phase. The lines' places follow from the cell by Bragg's law, λ = 2d sin θ, and their strengths from the structure factor F = Σ f·exp(−2π² g·U·g)·exp(2πi g·r), summed over the atoms. Here g is the reciprocal vector of length 1/d, r an atom's place, U its tensor of mean square displacements, and f its scattering strength. For X-rays f starts at the atomic number and falls with sin θ/λ, and for neutrons it's a fixed length, which doesn't grow with the atomic number. Both come from standard tables for neutral, natural atoms. The wavelength is set to λ = 1.5406 Å (copper Kα₁) throughout.

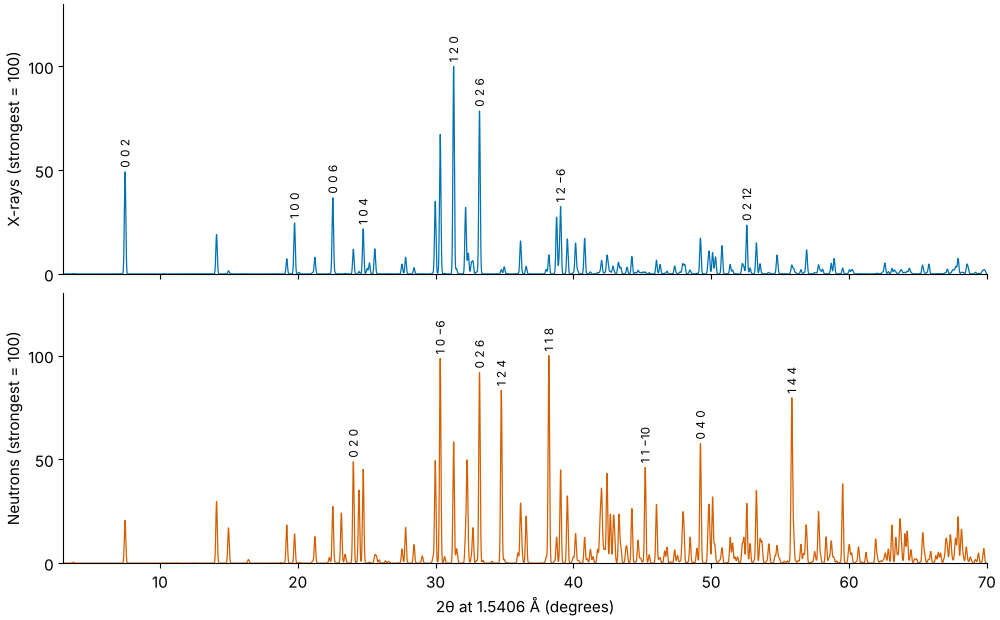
The calculated powder pattern of S3, for X-rays (top) and neutrons (bottom). Lines are given a full width of 0.12°, and some strong peaks are labelled, in the conventional cell of S3, by the reflection that adds the most at their top.

### Polymorph S3

DFT's static cell, in P2_1/m, has a = 4.420, b = 7.369 and c = 23.228 Å, with α = 90.0°, β = 90.5° and γ = 90.0°. The thermal strain comes from the learned potential's phonons in twelve strained cells. To first order it is the elastic compliance times Σ E·γ/V, where E is a mode's energy with its zero-point part, γ its Grüneisen tensor and V the volume. At 300 K that gives 1.53%, 0.40% and 1.81% along a, b and c. The cell then has a = 4.487, b = 7.399 and c = 23.645 Å, with α = 90.0°, β = 89.3° and γ = 90.0°, which is 3.7% larger in volume. The fractional coordinates are left as DFT's.

#### Thermal motion

An atom of mass m has U = Σ E·e·e*/(m·ω²), averaged over the mesh's wave vectors and summed over the branches, where E is a mode's energy with its zero-point part and e the atom's part of its eigenvector. These come from the learned potential's harmonic phonons, on a mesh of 14×8×2. A finite mesh misses a little of the longest waves' motion. At 300 K the distinct sites have the following, in Å², with B = 8π²U for the mean.

| Element and Wyckoff letter | x | y | z | Least U | Middle | Greatest | Mean U | B |
| --- | --- | --- | --- | --- | --- | --- | --- | --- |
| B e | 0.1455 | 0.2499 | 0.1742 | 0.0152 | 0.0158 | 0.0159 | 0.0157 | 1.24 |
| B e | 0.8814 | 0.7500 | 0.3279 | 0.0151 | 0.0156 | 0.0168 | 0.0158 | 1.25 |
| B e | 0.9689 | 0.2492 | 0.9870 | 0.0168 | 0.0229 | 0.0267 | 0.0222 | 1.75 |
| B e | 0.9410 | 0.7502 | 0.4968 | 0.0166 | 0.0185 | 0.0195 | 0.0182 | 1.44 |
| O e | 0.7463 | 0.7500 | 0.2724 | 0.0151 | 0.0174 | 0.0228 | 0.0184 | 1.46 |
| O e | 0.2902 | 0.2499 | 0.2285 | 0.0145 | 0.0176 | 0.0213 | 0.0178 | 1.41 |
| F e | 0.6611 | 0.7499 | 0.3725 | 0.0163 | 0.0336 | 0.0342 | 0.0280 | 2.21 |
| F e | 0.3541 | 0.2499 | 0.1276 | 0.0153 | 0.0361 | 0.0380 | 0.0298 | 2.35 |
| F e | 0.9375 | 0.2502 | 0.4468 | 0.0180 | 0.0396 | 0.0492 | 0.0356 | 2.81 |
| F f | 0.1207 | 0.9035 | 0.0445 | 0.0235 | 0.0292 | 0.0493 | 0.0340 | 2.68 |
| F f | 0.0645 | 0.9073 | 0.3370 | 0.0154 | 0.0252 | 0.0425 | 0.0277 | 2.19 |
| F f | 0.9595 | 0.4067 | 0.1665 | 0.0154 | 0.0268 | 0.0431 | 0.0284 | 2.25 |
| F f | 0.7560 | 0.9042 | 0.4903 | 0.0170 | 0.0271 | 0.0358 | 0.0266 | 2.10 |
| F e | 0.2851 | 0.2494 | 0.9920 | 0.0161 | 0.0385 | 0.0500 | 0.0349 | 2.75 |
| F e | 0.5180 | 0.2500 | 0.3444 | 0.0178 | 0.0243 | 0.0283 | 0.0234 | 1.85 |
| F e | 0.5015 | 0.7498 | 0.1542 | 0.0210 | 0.0350 | 0.0366 | 0.0309 | 2.44 |
| F e | 0.1683 | 0.7501 | 0.4559 | 0.0165 | 0.0258 | 0.0372 | 0.0265 | 2.09 |
| F e | 0.8388 | 0.2494 | 0.0414 | 0.0201 | 0.0309 | 0.0382 | 0.0297 | 2.35 |
| Ag f | 0.6049 | 0.9839 | 0.0892 | 0.0208 | 0.0247 | 0.0406 | 0.0287 | 2.27 |
| Ag f | 0.4400 | 0.4713 | 0.4121 | 0.0193 | 0.0258 | 0.0399 | 0.0283 | 2.24 |
| Ag f | 0.5169 | 0.9995 | 0.2505 | 0.0150 | 0.0210 | 0.0272 | 0.0211 | 1.66 |
| Ag e | 0.9644 | 0.2498 | 0.3009 | 0.0194 | 0.0250 | 0.0323 | 0.0256 | 2.02 |
| Ag e | 0.0717 | 0.7498 | 0.2010 | 0.0212 | 0.0248 | 0.0359 | 0.0273 | 2.16 |

| T (K) | Mean U of B | Mean U of O | Mean U of F | Mean U of Ag |
| --- | --- | --- | --- | --- |
| 0 | 0.0035 | 0.0035 | 0.0053 | 0.0026 |
| 100 | 0.0073 | 0.0074 | 0.0113 | 0.0090 |
| 200 | 0.0125 | 0.0126 | 0.0202 | 0.0175 |
| 300 | 0.0180 | 0.0181 | 0.0295 | 0.0261 |
| 400 | 0.0234 | 0.0238 | 0.0390 | 0.0348 |
| 600 | 0.0345 | 0.0352 | 0.0580 | 0.0521 |
| 900 | 0.0513 | 0.0524 | 0.0868 | 0.0781 |

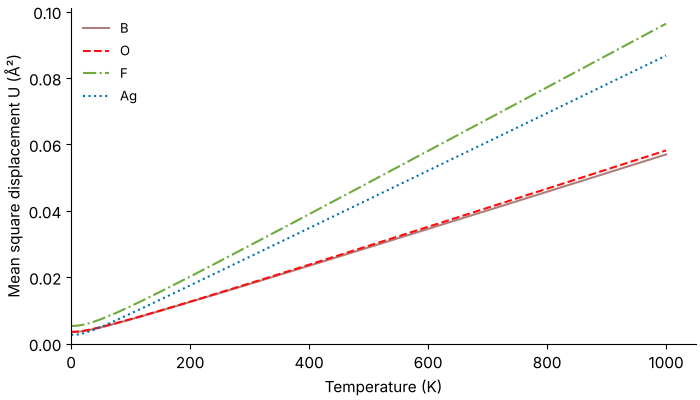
The harmonic mean square displacement along one direction in S3, averaged over directions and over each element's atoms. What remains at 0 K is zero-point motion.

#### The strongest X-ray line, worked through

For 1 2 0, d = 2.8544 Å, so 2θ = 31.31° and sin θ/λ = 0.1752 per Å. Each element's sum is over its atoms in the calculated cell of 60, and holds their phases and thermal factors.

| Element | f (electrons) | Sum, real part | Imaginary part |
| --- | --- | --- | --- |
| B | 2.98 | −5.958 | 1.823 |
| O | 6.05 | 0.500 | −0.152 |
| F | 7.14 | 6.227 | −1.914 |
| Ag | 39.65 | −12.872 | 3.926 |

Adding f times each sum gives |F| = 502.6 electrons. The line's strength is |F|² times the number of equivalent reflections, 4, times the Lorentz and polarisation factor (1 + cos²2θ)/(sin²θ·cos θ) = 24.7. Neutrons have the same form without the factor 1 + cos²2θ.

#### Lines

From 2θ = 3.1° to 70°, 237 distinct reflections reach 1% of the strongest for X-rays or for neutrons. These are the 150 strongest. Reflections that overlap are listed apart.

| h k l | d (Å) | 2θ (°) | Equivalents | X-ray F (electrons) | X-ray strength (strongest = 100) | Neutron F (fm) | Neutron strength (strongest = 100) |
| --- | --- | --- | --- | --- | --- | --- | --- |
| 0 0 2 | 11.8217 | 7.47 | 2 | 114.4 | 49.2 | 15.1 | 21.0 |
| 0 1 2 | 6.2717 | 14.11 | 4 | 95.4 | 18.9 | 24.0 | 30.1 |
| 0 0 4 | 5.9108 | 14.98 | 2 | 40.6 | 1.5 | 27.2 | 17.3 |
| 0 1 4 | 4.6181 | 19.20 | 4 | 81.2 | 7.3 | 25.5 | 18.6 |
| 1 0 0 | 4.4871 | 19.77 | 2 | 216.9 | 24.5 | 32.5 | 14.3 |
| 1 0 −2 | 4.1787 | 21.25 | 2 | 133.8 | 8.0 | 33.3 | 13.0 |
| 0 0 6 | 3.9406 | 22.55 | 2 | 303.8 | 36.6 | 51.5 | 27.7 |
| 1 1 0 | 3.8367 | 23.16 | 4 | 5.7 | 0.0 | 35.1 | 24.5 |
| 1 1 1 | 3.7932 | 23.43 | 4 | 19.1 | 0.3 | 14.5 | 4.1 |
| 0 2 0 | 3.6994 | 24.04 | 2 | 184.9 | 11.9 | 73.2 | 49.5 |
| 1 1 −2 | 3.6385 | 24.44 | 4 | 41.6 | 1.2 | 44.7 | 35.7 |
| 1 0 4 | 3.5944 | 24.75 | 2 | 257.6 | 21.7 | 72.5 | 45.8 |
| 0 2 2 | 3.5306 | 25.20 | 4 | 91.6 | 5.3 | 5.4 | 0.5 |
| 0 1 6 | 3.4780 | 25.59 | 4 | 140.9 | 12.1 | 15.3 | 3.9 |
| 1 1 3 | 3.4634 | 25.70 | 4 | 17.0 | 0.2 | 14.5 | 3.4 |
| 1 1 4 | 3.2331 | 27.57 | 4 | 90.9 | 4.3 | 21.8 | 6.8 |
| 1 1 −4 | 3.2034 | 27.83 | 4 | 125.6 | 8.0 | 35.5 | 17.5 |
| 0 2 4 | 3.1359 | 28.44 | 4 | 79.2 | 3.1 | 26.0 | 9.1 |
| 0 1 7 | 3.0726 | 29.04 | 4 | 17.2 | 0.1 | 16.6 | 3.5 |
| 1 0 6 | 2.9783 | 29.98 | 2 | 401.3 | 35.0 | 90.9 | 50.1 |
| 1 0 −6 | 2.9437 | 30.34 | 2 | 562.7 | 67.1 | 129.9 | 100.0 |
| 0 2 5 | 2.9137 | 30.66 | 4 | 28.6 | 0.3 | 16.6 | 3.2 |
| 1 2 0 | 2.8544 | 31.31 | 4 | 502.6 | 100.0 | 72.8 | 59.3 |
| 1 2 1 | 2.8363 | 31.52 | 4 | 80.5 | 2.5 | 22.3 | 5.5 |
| 1 2 2 | 2.7794 | 32.18 | 4 | 292.2 | 31.9 | 36.2 | 13.9 |
| 1 2 −2 | 2.7699 | 32.29 | 4 | 64.6 | 1.5 | 68.0 | 48.8 |
| 1 1 6 | 2.7629 | 32.38 | 4 | 161.3 | 9.6 | 14.1 | 2.1 |
| 0 1 8 | 2.7446 | 32.60 | 4 | 120.9 | 5.3 | 15.9 | 2.6 |
| 1 1 −6 | 2.7352 | 32.71 | 4 | 127.8 | 5.9 | 40.8 | 17.1 |
| 0 2 6 | 2.6971 | 33.19 | 4 | 474.0 | 78.4 | 96.4 | 93.1 |
| 1 2 4 | 2.5780 | 34.77 | 4 | 81.8 | 2.1 | 95.9 | 84.5 |
| 1 2 −4 | 2.5628 | 34.98 | 4 | 104.8 | 3.4 | 14.4 | 1.9 |
| 0 2 7 | 2.4944 | 35.98 | 4 | 23.4 | 0.2 | 24.1 | 5.0 |
| 1 0 8 | 2.4816 | 36.17 | 2 | 330.3 | 15.8 | 80.7 | 27.9 |
| 0 1 9 | 2.4756 | 36.26 | 4 | 39.1 | 0.4 | 28.0 | 6.7 |
| 1 0 −8 | 2.4549 | 36.57 | 2 | 159.0 | 3.6 | 73.6 | 22.7 |
| 1 1 8 | 2.3528 | 38.22 | 4 | 189.7 | 9.2 | 113.2 | 99.2 |
| 1 2 6 | 2.3199 | 38.78 | 4 | 331.8 | 27.3 | 41.1 | 12.7 |
| 0 2 8 | 2.3090 | 38.98 | 4 | 153.0 | 5.7 | 2.0 | 0.0 |
| 1 2 −6 | 2.3034 | 39.07 | 4 | 359.2 | 31.5 | 78.3 | 45.6 |
| 0 3 4 | 2.2761 | 39.56 | 4 | 266.3 | 16.8 | 67.3 | 32.9 |
| 2 0 0 | 2.2435 | 40.16 | 2 | 359.4 | 14.8 | 63.9 | 14.5 |
| 2 0 2 | 2.2090 | 40.82 | 2 | 393.2 | 17.1 | 60.6 | 12.6 |
| 1 2 7 | 2.1883 | 41.22 | 4 | 67.0 | 1.0 | 22.5 | 3.4 |
| 0 3 5 | 2.1867 | 41.25 | 4 | 12.6 | 0.0 | 23.3 | 3.7 |
| 1 1 9 | 2.1779 | 41.43 | 4 | 12.9 | 0.0 | 21.6 | 3.1 |
| 1 3 0 | 2.1613 | 41.76 | 4 | 55.3 | 0.6 | 31.8 | 6.7 |
| 1 3 1 | 2.1534 | 41.92 | 4 | 64.1 | 0.9 | 42.5 | 11.9 |
| 1 3 −1 | 2.1512 | 41.96 | 4 | 17.3 | 0.1 | 34.3 | 7.7 |
| 2 1 0 | 2.1470 | 42.05 | 4 | 175.4 | 6.4 | 70.2 | 32.1 |
| 0 2 9 | 2.1419 | 42.16 | 4 | 35.2 | 0.3 | 29.3 | 5.6 |
| 2 1 −1 | 2.1360 | 42.28 | 4 | 52.6 | 0.6 | 30.3 | 5.9 |
| 1 3 2 | 2.1282 | 42.44 | 4 | 201.1 | 8.2 | 82.4 | 43.5 |
| 1 3 −2 | 2.1239 | 42.53 | 4 | 134.9 | 3.7 | 13.7 | 1.2 |
| 2 1 2 | 2.1166 | 42.68 | 4 | 78.0 | 1.2 | 61.5 | 24.0 |
| 2 1 −2 | 2.1083 | 42.86 | 4 | 123.7 | 3.0 | 19.4 | 2.4 |
| 2 0 4 | 2.1058 | 42.91 | 2 | 102.6 | 1.0 | 77.4 | 18.8 |
| 1 0 10 | 2.1020 | 43.00 | 2 | 71.6 | 0.5 | 57.9 | 10.5 |
| 1 3 3 | 2.0874 | 43.31 | 4 | 108.5 | 2.3 | 61.4 | 23.3 |
| 1 0 −10 | 2.0816 | 43.44 | 2 | 180.6 | 3.1 | 46.7 | 6.7 |
| 0 1 11 | 2.0641 | 43.83 | 4 | 28.4 | 0.2 | 25.6 | 4.0 |
| 1 2 8 | 2.0609 | 43.90 | 4 | 129.6 | 3.2 | 29.9 | 5.4 |
| 1 2 −8 | 2.0455 | 44.24 | 4 | 212.7 | 8.4 | 66.9 | 26.6 |
| 1 3 −4 | 2.0262 | 44.69 | 4 | 77.6 | 1.1 | 43.3 | 11.0 |
| 1 1 −10 | 2.0038 | 45.22 | 4 | 74.8 | 1.0 | 90.3 | 46.8 |
| 0 3 7 | 1.9918 | 45.50 | 4 | 43.6 | 0.3 | 24.9 | 3.5 |
| 0 0 12 | 1.9703 | 46.03 | 2 | 271.0 | 6.2 | 81.7 | 18.6 |
| 1 3 5 | 1.9699 | 46.04 | 4 | 49.4 | 0.4 | 42.7 | 10.2 |
| 2 0 6 | 1.9597 | 46.29 | 2 | 232.5 | 4.5 | 29.8 | 2.4 |
| 2 1 −5 | 1.9467 | 46.62 | 4 | 48.1 | 0.4 | 32.3 | 5.7 |
| 2 0 −6 | 1.9399 | 46.79 | 2 | 109.8 | 1.0 | 46.2 | 5.8 |
| 2 2 0 | 1.9183 | 47.35 | 4 | 154.2 | 3.8 | 35.0 | 6.5 |
| 2 2 −1 | 1.9105 | 47.56 | 4 | 19.7 | 0.1 | 26.8 | 3.8 |
| 2 2 2 | 1.8966 | 47.93 | 4 | 156.6 | 3.8 | 57.4 | 17.1 |
| 0 3 8 | 1.8936 | 48.01 | 4 | 73.8 | 0.8 | 52.3 | 14.2 |
| 2 1 −6 | 1.8764 | 48.47 | 4 | 103.3 | 1.6 | 49.6 | 12.6 |
| 2 0 −7 | 1.8587 | 48.97 | 2 | 43.0 | 0.1 | 34.9 | 3.1 |
| 0 4 0 | 1.8497 | 49.22 | 2 | 486.7 | 17.2 | 153.3 | 58.4 |
| 2 2 4 | 1.8301 | 49.78 | 4 | 186.6 | 4.9 | 56.1 | 15.4 |
| 1 2 10 | 1.8276 | 49.86 | 4 | 212.4 | 6.4 | 60.7 | 17.9 |
| 2 2 −4 | 1.8193 | 50.10 | 4 | 269.4 | 10.1 | 78.7 | 29.9 |
| 1 2 −10 | 1.8141 | 50.25 | 4 | 92.4 | 1.2 | 42.1 | 8.5 |
| 1 0 12 | 1.8119 | 50.32 | 2 | 332.6 | 7.6 | 22.6 | 1.2 |
| 1 0 −12 | 1.7962 | 50.79 | 2 | 406.0 | 11.1 | 52.7 | 6.5 |
| 2 0 −8 | 1.7769 | 51.38 | 2 | 263.3 | 4.6 | 73.8 | 12.6 |
| 2 2 −5 | 1.7714 | 51.55 | 4 | 117.9 | 1.8 | 46.1 | 9.8 |
| 1 1 12 | 1.7599 | 51.91 | 4 | 8.9 | 0.0 | 26.0 | 3.1 |
| 1 3 8 | 1.7493 | 52.25 | 4 | 188.0 | 4.5 | 44.2 | 8.8 |
| 1 1 −12 | 1.7455 | 52.37 | 4 | 122.0 | 1.9 | 50.8 | 11.6 |
| 0 2 12 | 1.7390 | 52.58 | 4 | 424.8 | 22.5 | 79.2 | 27.9 |
| 2 2 6 | 1.7317 | 52.82 | 4 | 153.3 | 2.9 | 46.5 | 9.6 |
| 2 2 −6 | 1.7180 | 53.28 | 4 | 351.6 | 15.0 | 90.3 | 35.5 |
| 1 4 0 | 1.7101 | 53.54 | 4 | 203.0 | 4.9 | 50.5 | 11.0 |
| 0 3 10 | 1.7067 | 53.66 | 4 | 0.4 | 0.0 | 41.9 | 7.6 |
| 1 4 −1 | 1.7051 | 53.71 | 4 | 43.4 | 0.2 | 28.4 | 3.5 |
| 1 4 −2 | 1.6914 | 54.18 | 4 | 53.4 | 0.3 | 45.9 | 8.9 |
| 1 0 −13 | 1.6786 | 54.63 | 2 | 46.6 | 0.1 | 41.3 | 3.6 |
| 0 4 6 | 1.6744 | 54.78 | 4 | 268.7 | 8.2 | 41.2 | 7.1 |
| 2 3 2 | 1.6454 | 55.83 | 4 | 4.8 | 0.0 | 69.0 | 19.3 |
| 1 4 4 | 1.6447 | 55.85 | 4 | 189.5 | 3.9 | 123.4 | 61.6 |
| 2 3 −2 | 1.6415 | 55.97 | 4 | 127.1 | 1.8 | 55.0 | 12.2 |
| 1 2 12 | 1.6272 | 56.51 | 4 | 138.7 | 2.0 | 47.2 | 8.8 |
| 0 4 7 | 1.6224 | 56.69 | 4 | 19.7 | 0.0 | 30.1 | 3.6 |
| 2 0 −10 | 1.6179 | 56.86 | 2 | 105.7 | 0.6 | 68.5 | 9.2 |
| 2 2 8 | 1.6165 | 56.92 | 4 | 263.7 | 7.3 | 53.8 | 11.4 |
| 1 2 −12 | 1.6158 | 56.94 | 4 | 206.6 | 4.4 | 17.8 | 1.2 |
| 2 3 4 | 1.6014 | 57.50 | 4 | 70.0 | 0.5 | 36.4 | 5.1 |
| 2 3 −4 | 1.5942 | 57.79 | 4 | 208.6 | 4.4 | 81.0 | 25.1 |
| 1 3 −10 | 1.5907 | 57.93 | 4 | 131.9 | 1.7 | 33.6 | 4.3 |
| 2 1 −10 | 1.5806 | 58.33 | 4 | 34.0 | 0.1 | 58.4 | 12.9 |
| 1 4 6 | 1.5713 | 58.71 | 4 | 229.0 | 5.1 | 52.3 | 10.2 |
| 1 4 −6 | 1.5662 | 58.92 | 4 | 277.6 | 7.4 | 22.8 | 1.9 |
| 1 1 14 | 1.5515 | 59.54 | 4 | 174.6 | 2.9 | 102.9 | 38.8 |
| 1 1 −14 | 1.5400 | 60.03 | 4 | 140.4 | 1.8 | 42.2 | 6.4 |
| 0 2 14 | 1.5363 | 60.19 | 4 | 133.2 | 1.6 | 36.7 | 4.8 |
| 2 3 −6 | 1.5247 | 60.69 | 4 | 25.3 | 0.1 | 47.1 | 7.9 |
| 0 4 9 | 1.5124 | 61.24 | 4 | 38.9 | 0.1 | 38.7 | 5.3 |
| 2 2 10 | 1.4971 | 61.93 | 4 | 41.2 | 0.1 | 57.9 | 11.6 |
| 1 0 −15 | 1.4817 | 62.65 | 2 | 44.1 | 0.1 | 45.0 | 3.4 |
| 1 4 −8 | 1.4773 | 62.86 | 4 | 107.2 | 1.0 | 42.8 | 6.2 |
| 2 0 −12 | 1.4718 | 63.12 | 2 | 254.7 | 2.7 | 104.7 | 18.4 |
| 3 1 0 | 1.4660 | 63.39 | 4 | 96.5 | 0.8 | 60.5 | 12.2 |
| 2 1 12 | 1.4599 | 63.69 | 4 | 34.8 | 0.1 | 74.5 | 18.4 |
| 1 2 14 | 1.4583 | 63.77 | 4 | 133.6 | 1.4 | 50.3 | 8.4 |
| 2 3 8 | 1.4525 | 64.06 | 4 | 14.7 | 0.0 | 59.6 | 11.7 |
| 0 1 16 | 1.4491 | 64.22 | 4 | 127.4 | 1.3 | 69.0 | 15.6 |
| 2 1 −12 | 1.4436 | 64.50 | 4 | 91.0 | 0.7 | 40.8 | 5.4 |
| 2 4 0 | 1.4272 | 65.33 | 4 | 230.1 | 4.1 | 38.1 | 4.6 |
| 3 1 4 | 1.4268 | 65.35 | 4 | 36.6 | 0.1 | 54.9 | 9.6 |
| 2 4 1 | 1.4252 | 65.43 | 4 | 93.4 | 0.7 | 32.1 | 3.3 |
| 2 4 2 | 1.4182 | 65.80 | 4 | 242.6 | 4.5 | 16.4 | 0.9 |
| 2 4 −2 | 1.4156 | 65.93 | 4 | 37.8 | 0.1 | 42.5 | 5.7 |
| 1 5 0 | 1.4053 | 66.48 | 4 | 41.1 | 0.1 | 40.2 | 5.0 |
| 0 4 11 | 1.4020 | 66.65 | 4 | 33.5 | 0.1 | 31.9 | 3.2 |
| 1 5 −2 | 1.3949 | 67.04 | 4 | 20.4 | 0.0 | 51.3 | 8.1 |
| 0 3 14 | 1.3934 | 67.12 | 4 | 104.5 | 0.8 | 38.3 | 4.5 |
| 3 0 −6 | 1.3929 | 67.15 | 2 | 209.0 | 1.6 | 44.5 | 3.0 |
| 2 4 4 | 1.3897 | 67.32 | 4 | 53.9 | 0.2 | 52.9 | 8.6 |
| 1 4 10 | 1.3886 | 67.38 | 4 | 58.7 | 0.2 | 49.0 | 7.3 |
| 1 4 −10 | 1.3827 | 67.71 | 4 | 150.9 | 1.6 | 55.9 | 9.5 |
| 2 2 12 | 1.3814 | 67.78 | 4 | 193.0 | 2.6 | 40.6 | 5.0 |
| 3 1 6 | 1.3792 | 67.90 | 4 | 115.7 | 0.9 | 59.0 | 10.6 |
| 3 2 2 | 1.3789 | 67.92 | 4 | 303.2 | 6.5 | 63.5 | 12.2 |
| 3 2 −2 | 1.3755 | 68.12 | 4 | 68.6 | 0.3 | 51.7 | 8.0 |
| 1 1 −16 | 1.3743 | 68.18 | 4 | 84.8 | 0.5 | 62.2 | 11.7 |
| 3 1 −6 | 1.3689 | 68.49 | 4 | 20.9 | 0.0 | 38.6 | 4.4 |
| 3 2 3 | 1.3682 | 68.53 | 4 | 71.0 | 0.4 | 33.9 | 3.4 |
| 2 2 −12 | 1.3676 | 68.56 | 4 | 224.4 | 3.5 | 8.2 | 0.2 |
| 3 2 4 | 1.3533 | 69.39 | 4 | 65.4 | 0.3 | 39.0 | 4.5 |
| 3 2 −4 | 1.3467 | 69.78 | 4 | 158.8 | 1.7 | 49.2 | 7.1 |

### Limits

As a test, six supercells were drawn from the harmonic phonons' own distribution of displacements, with zero-point motion. This is the rms force that the harmonic constants miss in them, as a share of the whole, at the first of 100, 300 and 600 K where it passes 40%. The test's supercell is smaller than the phonons', and has harmonic constants of its own. A large share need not shift an element's mean frequency much.

| T (K) | All atoms of S3 | B | O | F | Ag |
| --- | --- | --- | --- | --- | --- |
| 300 | 36% | 25% | 34% | 43% | 48% |
| 600 | 55% | 35% | 47% | 63% | 64% |

Texture, absorption, anomalous scattering and diffuse scattering are left out. Neutrons are strongly absorbed by natural B, and that absorption is left out. With the force constants interpolated between the supercell's own wave vectors, S3 has imaginary modes down to 0.03i THz, which are left out of any sum that meets them. They may be artefacts of that interpolation. In S3 55% of the rms force at 600 K isn't harmonic, so its values at that temperature and above are rough. For Ag in S3 48% of the rms force isn't harmonic at 300 K, so that element's motion is rough from there. No separate long-range electric term is added to the phonons, so the splitting of longitudinal from transverse optical modes is missing at Γ and rough near it.

## Local structure and the atoms' vibrations of polymorph S3

The phonons here are calculated in the learned interatomic potential that was used for the structure search.

Total scattering and X-ray absorption fine structure see distances between atoms, blurred by vibration. Neighbours tend to move together, so the blur is less than their separate motions would give. For two atoms joined by the unit vector d, the mean square relative displacement is σ² = d·U₁·d + d·U₂·d − 2⟨(d·u₁)(d·u₂)⟩, where U is an atom's own mean square displacement and the last term is summed over all the phonons with their phases.

### Polymorph S3

The phonons are the learned potential's, from a supercell of 2700 atoms and a mesh of 14×8×2 wave vectors. Distances are those of its static structure, with no thermal expansion.

#### Near contacts

Each row is a set of contacts that symmetry makes equal, in the first shell of its two elements. Two elements are listed if their shortest distance is within 1.25 times the larger of their nearest-neighbour distances. A shell ends at the widest gap in their distances that begins within 1.35 times the shortest. σ² is in Å². The last column is the share of the two atoms' separate motion at 300 K that their moving together removes.

| Pair | Length (Å) | In the primitive cell | σ² at 20 K | σ² at 100 K | σ² at 200 K | σ² at 300 K | σ² at 450 K | σ² at 600 K | Correlation |
| --- | --- | --- | --- | --- | --- | --- | --- | --- | --- |
| B–O | 1.417 | 2 | 0.0024 | 0.0025 | 0.0025 | 0.0025 | 0.0027 | 0.0030 | 92% |
| B–O | 1.420 | 2 | 0.0025 | 0.0025 | 0.0025 | 0.0025 | 0.0027 | 0.0030 | 92% |
| B–F | 1.388 | 2 | 0.0023 | 0.0023 | 0.0024 | 0.0024 | 0.0026 | 0.0029 | 93% |
| B–F | 1.392 | 2 | 0.0024 | 0.0024 | 0.0024 | 0.0025 | 0.0027 | 0.0030 | 94% |
| B–F | 1.395 | 2 | 0.0024 | 0.0024 | 0.0024 | 0.0025 | 0.0027 | 0.0030 | 92% |
| B–F | 1.398 | 4 | 0.0024 | 0.0024 | 0.0025 | 0.0025 | 0.0028 | 0.0031 | 95% |
| B–F | 1.398 | 4 | 0.0024 | 0.0024 | 0.0025 | 0.0025 | 0.0027 | 0.0030 | 93% |
| B–F | 1.399 | 2 | 0.0024 | 0.0024 | 0.0025 | 0.0026 | 0.0028 | 0.0031 | 93% |
| B–F | 1.420 | 4 | 0.0026 | 0.0027 | 0.0027 | 0.0028 | 0.0031 | 0.0035 | 91% |
| B–F | 1.420 | 4 | 0.0026 | 0.0027 | 0.0027 | 0.0028 | 0.0031 | 0.0035 | 91% |
| B–F | 1.423 | 2 | 0.0027 | 0.0027 | 0.0027 | 0.0028 | 0.0031 | 0.0035 | 91% |
| B–F | 1.423 | 2 | 0.0026 | 0.0027 | 0.0027 | 0.0028 | 0.0031 | 0.0035 | 92% |
| Ag–O | 2.171 | 4 | 0.0030 | 0.0033 | 0.0042 | 0.0053 | 0.0073 | 0.0094 | 84% |
| Ag–O | 2.172 | 4 | 0.0031 | 0.0033 | 0.0042 | 0.0054 | 0.0074 | 0.0094 | 84% |
| Ag–O | 2.190 | 2 | 0.0033 | 0.0037 | 0.0050 | 0.0065 | 0.0090 | 0.0117 | 85% |
| Ag–O | 2.204 | 2 | 0.0034 | 0.0039 | 0.0052 | 0.0068 | 0.0095 | 0.0124 | 83% |
| Ag–F | 2.182 | 2 | 0.0036 | 0.0041 | 0.0055 | 0.0073 | 0.0102 | 0.0133 | 86% |
| Ag–F | 2.208 | 2 | 0.0038 | 0.0043 | 0.0058 | 0.0078 | 0.0111 | 0.0145 | 83% |

Where a shell is narrow, a measurement sees its thermal σ² and the static variance of its lengths added together. By kind, and split at any gap of over 0.2 Å, these are:

| Pair | Contacts in the primitive cell | Mean length (Å) | Static variance (Å²) | Thermal σ² at 20 K (Å²) | At 300 K | Range of lengths (Å) | Range of σ² at 300 K |
| --- | --- | --- | --- | --- | --- | --- | --- |
| B–O | 4 | 1.418 | 0.0000 | 0.0025 | 0.0025 | 1.417 to 1.420 | 0.0025 to 0.0025 |
| B–F | 28 | 1.407 | 0.0002 | 0.0025 | 0.0026 | 1.388 to 1.423 | 0.0024 to 0.0028 |
| Ag–O | 12 | 2.180 | 0.0002 | 0.0031 | 0.0058 | 2.171 to 2.204 | 0.0053 to 0.0068 |
| Ag–F | 4 | 2.195 | 0.0002 | 0.0037 | 0.0075 | 2.182 to 2.208 | 0.0073 to 0.0078 |

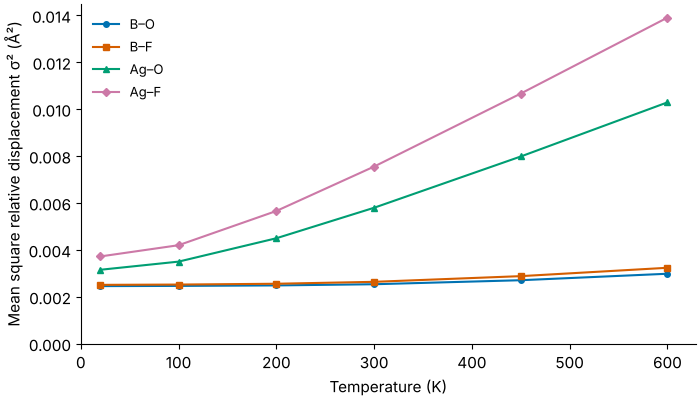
The mean σ² of each kind of near contact in S3. A stiff bond has a small value that rises slowly.

#### Pair distribution

Every pair within 13.5 Å adds a Gaussian of variance σ² at its distance. With ρᵢⱼ(r) the pairs of two elements per Å and per atom, each counted from both of its atoms, ρ the atoms per Å³ and w an element's weight, G(r) = Σ wᵢ·wⱼ·ρᵢⱼ(r)/(⟨w⟩²·r) − 4πr·ρ. Here ρ = 1/12.933. For X-rays w is taken as the atomic number, and for neutrons it is the natural element's scattering length in pymatgen's table. At 300 K, in 1/Å²:

| r (Å) | X-rays | neutrons |
| --- | --- | --- |
| 1.20 | −1.17 | −1.16 |
| 1.30 | −1.17 | −0.57 |
| 1.40 | −0.62 | 3.95 |
| 1.50 | −1.31 | −0.36 |
| 1.60 | −1.55 | −1.55 |
| 1.70 | −1.65 | −1.65 |
| 1.80 | −1.75 | −1.75 |
| 1.90 | −1.84 | −1.84 |
| 2.00 | −1.83 | −1.84 |
| 2.10 | −1.08 | −1.10 |
| 2.20 | 0.12 | 1.18 |
| 2.30 | 0.49 | 3.17 |
| 2.40 | 0.08 | 0.84 |
| 2.50 | −0.12 | −0.31 |
| 2.60 | −0.38 | −0.48 |
| 2.70 | −0.59 | −0.53 |
| 2.80 | −0.41 | −0.34 |
| 2.90 | 0.10 | 0.12 |
| 3.00 | 0.49 | 0.51 |
| 3.10 | 0.42 | 0.36 |
| 3.20 | 0.37 | −0.01 |
| 3.30 | 0.57 | −0.17 |
| 3.40 | 0.70 | −0.16 |
| 3.50 | 0.87 | −0.02 |
| 3.60 | 1.43 | 0.21 |
| 3.70 | 2.18 | 0.49 |
| 3.80 | 2.42 | 0.64 |
| 3.90 | 1.84 | 0.52 |
| 4.00 | 0.80 | 0.17 |
| 4.10 | −0.10 | −0.20 |
| 4.20 | −0.39 | −0.22 |
| 4.30 | −0.14 | 0.16 |
| 4.40 | −0.14 | 0.23 |
| 4.50 | −0.54 | −0.08 |
| 4.60 | −1.05 | −0.36 |
| 4.70 | −1.59 | −0.55 |
| 4.80 | −2.01 | −0.60 |
| 4.90 | −2.12 | −0.44 |
| 5.00 | −1.88 | −0.12 |
| 5.10 | −1.37 | 0.14 |
| 5.20 | −0.71 | 0.28 |
| 5.30 | −0.01 | 0.40 |
| 5.40 | 0.58 | 0.47 |
| 5.50 | 0.95 | 0.41 |
| 5.60 | 1.12 | 0.16 |
| 5.70 | 1.13 | −0.16 |
| 5.80 | 1.07 | −0.42 |
| 5.90 | 1.02 | −0.47 |
| 6.00 | 0.94 | −0.27 |
| 6.10 | 0.66 | 0.00 |
| 6.20 | 0.16 | 0.22 |
| 6.30 | −0.29 | 0.39 |
| 6.40 | −0.35 | 0.50 |
| 6.50 | 0.00 | 0.48 |
| 6.60 | 0.42 | 0.30 |
| 6.70 | 0.52 | 0.02 |
| 6.80 | 0.23 | −0.28 |
| 6.90 | −0.11 | −0.51 |
| 7.00 | −0.20 | −0.57 |
| 7.10 | 0.03 | −0.44 |
| 7.20 | 0.40 | −0.15 |
| 7.30 | 0.72 | 0.20 |
| 7.40 | 0.80 | 0.43 |
| 7.50 | 0.48 | 0.47 |
| 7.60 | −0.13 | 0.36 |
| 7.70 | −0.75 | 0.19 |
| 7.80 | −1.19 | −0.01 |
| 7.90 | −1.50 | −0.24 |
| 8.00 | −1.75 | −0.53 |

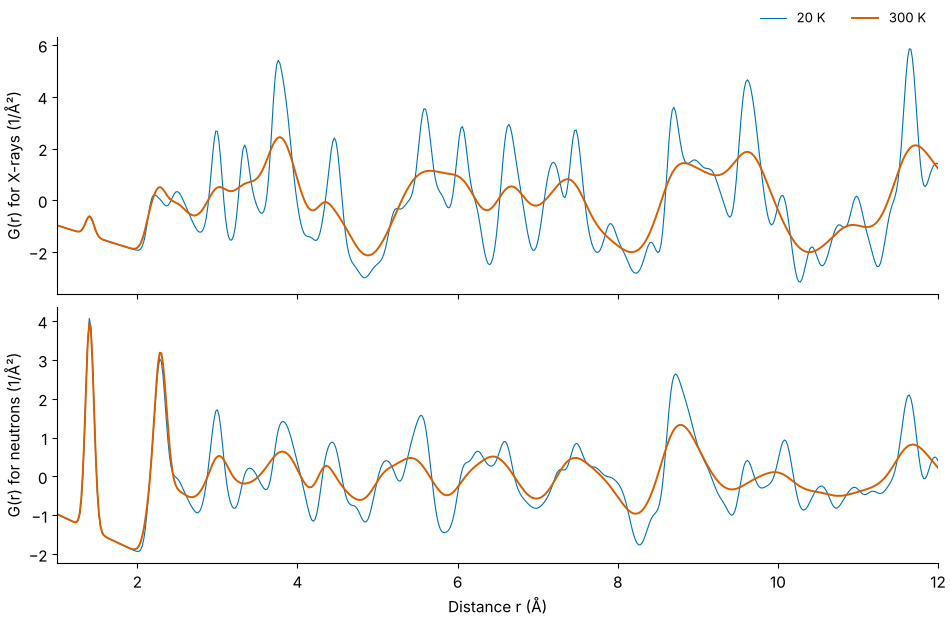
The reduced pair distribution function of S3 at 20 and 300 K, weighted for X-rays and for neutrons. The peaks' widths come from harmonic vibration alone, with no instrument's blur.

#### Kinetic energies and isotopes

An atom's kinetic energy K is half of its share of every mode's energy, and its mean force constant is its mass times its mean square angular frequency. K exceeds the classical 3kT/2 by an amount that, when hot, goes as the force constant over the mass, so among one element's sites the stiffest draws the heavy isotopes most. Modes too soft to count elsewhere are given their classical energy here. For a nominal isotope one unit heavier than the element's mean mass m, whether or not it has one, ln β = (K/kT − 3/2)/(m + 1), to first order in the mass. For the first site below at 300 K that is (86.761/25.852 − 1.5)/(10.81 + 1) = 157.16×10⁻³. Between two phases at equilibrium the difference of their 1000 ln β is the vibrational part of the fractionation, per thousand. In the heaviest elements the nucleus's size matters more.

| Element | Atoms | Nearest neighbour (Å) | K at 20 K (meV) | K at 300 K | K at 600 K | Force constant (N/m) | 1000 ln β at 300 K | At 600 K |
| --- | --- | --- | --- | --- | --- | --- | --- | --- |
| B | 2 | 1.417 | 81.719 | 86.761 | 106.915 | 551 | 157.16 | 48.08 |
| B | 2 | 1.420 | 81.653 | 86.705 | 106.872 | 550 | 156.98 | 48.01 |
| B | 2 | 1.392 | 86.071 | 91.227 | 110.222 | 620 | 171.79 | 53.50 |
| B | 2 | 1.388 | 86.117 | 91.225 | 110.219 | 620 | 171.78 | 53.49 |
| O | 2 | 1.420 | 48.822 | 60.039 | 89.639 | 324 | 48.38 | 13.75 |
| O | 2 | 1.417 | 48.741 | 60.024 | 89.646 | 324 | 48.35 | 13.76 |
| F | 2 | 1.423 | 32.940 | 50.792 | 84.224 | 210 | 23.24 | 6.45 |
| F | 2 | 1.423 | 32.719 | 50.717 | 84.179 | 208 | 23.09 | 6.41 |
| F | 2 | 1.399 | 31.642 | 50.951 | 84.432 | 218 | 23.55 | 6.65 |
| F | 4 | 1.398 | 33.029 | 51.506 | 84.735 | 228 | 24.62 | 6.94 |
| F | 4 | 1.420 | 31.159 | 50.009 | 83.796 | 196 | 21.72 | 6.03 |
| F | 4 | 1.420 | 31.298 | 50.092 | 83.844 | 198 | 21.88 | 6.08 |
| F | 4 | 1.398 | 34.256 | 51.946 | 84.976 | 235 | 25.47 | 7.18 |
| F | 2 | 1.395 | 32.962 | 51.566 | 84.800 | 230 | 24.73 | 7.01 |
| F | 2 | 2.208 | 21.756 | 43.208 | 79.825 | 69 | 8.57 | 2.19 |
| F | 2 | 2.182 | 20.786 | 42.950 | 79.695 | 65 | 8.07 | 2.07 |
| F | 2 | 1.388 | 33.415 | 51.681 | 84.867 | 233 | 24.96 | 7.07 |
| F | 2 | 1.392 | 33.607 | 51.672 | 84.833 | 231 | 24.94 | 7.04 |
| Ag | 4 | 2.339 | 7.633 | 39.430 | 77.887 | 57 | 0.23 | 0.06 |
| Ag | 4 | 2.296 | 7.473 | 39.420 | 77.882 | 56 | 0.23 | 0.06 |
| Ag | 4 | 2.171 | 9.327 | 39.908 | 78.136 | 100 | 0.40 | 0.10 |
| Ag | 2 | 2.204 | 8.081 | 39.664 | 78.009 | 78 | 0.31 | 0.08 |
| Ag | 2 | 2.182 | 8.306 | 39.738 | 78.047 | 85 | 0.34 | 0.09 |

### Limits

As a test, six supercells were drawn from the harmonic phonons' own distribution of displacements, with zero-point motion. This is the rms force that the harmonic constants miss in them, as a share of the whole, at the first of 100, 300 and 600 K where it passes 40%. The test's supercell is smaller than the phonons', and has harmonic constants of its own. A large share need not shift an element's mean frequency much.

| T (K) | All atoms of S3 | B | O | F | Ag |
| --- | --- | --- | --- | --- | --- |
| 300 | 36% | 25% | 34% | 43% | 48% |
| 600 | 55% | 35% | 47% | 63% | 64% |

The motion is harmonic, so the peaks are symmetric. These values have no error bar of their own. With the force constants interpolated between the supercell's own wave vectors, S3 has imaginary modes down to 0.03i THz, which are left out of any sum that meets them. They may be artefacts of that interpolation. In S3 55% of the rms force at 600 K isn't harmonic, so its values at that temperature and above are rough. For Ag in S3 48% of the rms force isn't harmonic at 300 K, so that element's motion is rough from there. No separate long-range electric term is added to the phonons, so the splitting of longitudinal from transverse optical modes is missing at Γ and rough near it. The Ag–F shell has no clear end, as the next distance after 2.208 Å is 2.296 Å. Neutrons are strongly absorbed by natural B, and that absorption is left out.

## Optical properties of Ag4B2OF8 in polymorph S3

It is one ordered structure, in space group P21/m.

#### Set-up

The cell has 60 atoms, and these vectors in Å, which fix the axes x, y and z and all fractional coordinates: a₁ = (4.4202, 0.0000, 0.0375); a₂ = (0.0000, 7.3691, 0.0000); a₃ = (-0.0137, 0.0000, 23.2283). The ground state is that of r²SCAN+rVV10 in VASP, at 600 eV on a 4×3×1 mesh, with 576 valence electrons.

```
       N       E                     dE             d eps       ncg     rms          rms(c)
DAV:   1    -0.594086842192E+03   -0.59409E+03   -0.14326E+01  5672   0.169E+01    0.346E+00
DAV:   2    -0.593948719016E+03    0.13812E+00   -0.83872E-01  6384   0.576E+00    0.188E+00
DAV:   3    -0.593935870456E+03    0.12849E-01   -0.17511E-01  6184   0.179E+00    0.882E-01
DAV:   4    -0.593933625190E+03    0.22453E-02   -0.15705E-02  6240   0.737E-01    0.303E-01
DAV:   5    -0.593932804656E+03    0.82053E-03   -0.30685E-03  6392   0.279E-01    0.604E-02
DAV:   6    -0.593932864633E+03   -0.59977E-04   -0.64973E-04  5768   0.132E-01    0.391E-02
DAV:   7    -0.593932822596E+03    0.42037E-04   -0.38624E-05  3392   0.676E-02    0.128E-02
DAV:   8    -0.593932814947E+03    0.76491E-05   -0.13713E-04  4472   0.417E-02
   1 F= -.59393281E+03 E0= -.59393281E+03  d E =-.585249E-20
```

Its density was then held while many empty bands were found on other meshes. ε₂ is the sum of the squared dipoles of all the vertical transitions at each energy, broadened by Gaussians of 0.1 eV, since tetrahedra need too much memory in so large a cell. This treats electrons and holes as independent, so it has no excitons, no local fields and no transitions that need a phonon. These are the optical run's main settings.

```
ENCUT = 600
NBANDS = 505
ISMEAR = 0
SIGMA = 0.1
METAGGA = R2SCAN
LUSE_VDW = True
BPARAM = 11.95
CPARAM = 0.0093
ICHARG = 11
LOPTICS = True
OMEGAMAX = 120
NEDOS = 12001
CSHIFT = 1e-06
```

#### Convergence

On the 4×3×1 mesh VASP's real part begins with the static tensor:

```
  frequency dependent      REAL DIELECTRIC FUNCTION (independent particle, no local field effects) density-density
     E(ev)        X           Y           Z
    0.000000    2.804835    2.897664    2.703113
```

On the 6×4×1 mesh VASP's real part begins with the static tensor:

```
  frequency dependent      REAL DIELECTRIC FUNCTION (independent particle, no local field effects) density-density
     E(ev)        X           Y           Z
    0.000000    2.802764    2.897366    2.703344
```

| Mesh | Distinct points | Bands | Complete to (eV) | Least direct gap (eV) | ε₁(0) along x | Along y | Along z | Mean |
| --- | --- | --- | --- | --- | --- | --- | --- | --- |
| 4×3×1 | 6 | 512 | 25.67 | 1.537 | 2.805 | 2.897 | 2.703 | 2.802 |
| 6×4×1 | 12 | 512 | 25.58 | 1.537 | 2.803 | 2.897 | 2.703 | 2.801 |

A run is complete up to its top band's lowest level, measured from the valence top. VASP rounds the number of bands up to suit its processors, so two meshes can have unlike numbers. The finer mesh is the one used from here on. As a check, the static limit was also summed directly from the dipoles at the mesh's points, as ε = 1 + (8π e²/V) Σ w r²/ΔE, where r² is the squared dipole as a mean over x, y and z, with e² = 14.400 eV Å, V = 756.63 Å³ and w each point's weight with its spins. That gives 2.801, against 2.801 from VASP. Up to 23 eV, where both runs are complete, this sum is 2.658 on the coarser mesh and 2.657 on the finer. The table shows how this sum and the oscillator strengths build up with the transitions' energy.

| Up to (eV) | ε₁(0) so far | Electrons' worth of strength |
| --- | --- | --- |
| 2 | 1.001 | 0.00 |
| 3 | 1.047 | 0.19 |
| 4 | 1.152 | 0.92 |
| 5 | 1.289 | 2.45 |
| 6 | 1.435 | 4.87 |
| 7 | 1.565 | 7.91 |
| 8 | 1.710 | 12.36 |
| 9 | 1.835 | 17.36 |
| 10 | 1.947 | 22.85 |
| 12 | 2.114 | 33.85 |
| 14 | 2.235 | 45.00 |
| 16 | 2.340 | 57.95 |
| 18 | 2.442 | 74.22 |
| 20 | 2.542 | 93.95 |
| 22 | 2.623 | 113.60 |
| 24 | 2.686 | 131.85 |
| 26 | 2.736 | 148.76 |
| 28 | 2.769 | 162.04 |
| 30 | 2.785 | 169.35 |
| all | 2.801 | 187.07 |

A complete set of bands would give about the cell's 576 electrons, so 389 are missing, all in transitions above 25.58 eV. One electron's strength at the energy ΔE adds (4π e² ħ²/mV)/ΔE² = 1.82 eV²/ΔE² to the static permittivity. So the permittivity here is too low, by at most 389 × 1.82/25.58² = 1.08, and by less as far as those transitions lie higher.

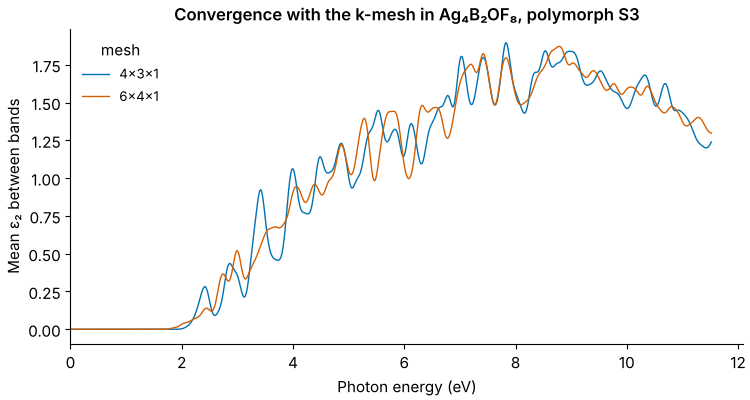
The mean ε₂ of transitions between bands on each k-mesh, as calculated, with no shift and no further smoothing.

#### The gap

The band edges were sought on the finer mesh and in a further run at the held density, at Γ and at the band edges' own points. These are VASP's levels in eV round the gap, where the edges and the least direct gap lie.

```
 k-point     1 :       0.0000    0.0000    0.0000
  band No.  band energies     occupation
    287       2.2948      2.00000
    288       2.2956      2.00000
    289       3.8330      0.00000
    290       4.0092      0.00000
```

So r²SCAN+rVV10 has the valence top at Γ and the conduction bottom at Γ, and its gap is 3.8330 − 2.2956 = 1.537 eV. The least direct gap is 1.537 eV, at Γ.

A semilocal functional tends to make gaps too narrow, so the levels were calculated again in the hybrid HSE06. A gap needs fewer k-points than a spectrum does. It was run at 500 eV on a 4×2×1 mesh, with the band edges' own points added at no weight where the mesh lacks them. r²SCAN was run first with the same settings and no rVV10, to give the starting orbitals and a gap to compare with.

```
 k-point     1 :       0.0000    0.0000    0.0000
  band No.  band energies     occupation
    287       2.3147      2.00000
    288       2.3156      2.00000
    289       3.8942      0.00000
    290       4.0664      0.00000
```

Its gap is 3.8942 − 2.3156 = 1.579 eV, and its least direct gap among these few points 1.579 eV. The hybrid then took these settings and cycles.

```
ENCUT = 500
NBANDS = 304
GGA = PE
LHFCALC = True
HFSCREEN = 0.20787
PRECFOCK = Fast
```

```
       N       E                     dE             d eps       ncg     rms          rms(c)
DAV:   1    -0.293760626733E+03   -0.29376E+03   -0.49703E+00  5000   0.995E+00    0.156E+00
DAV:   2    -0.293819369869E+03   -0.58743E-01   -0.46319E-01  5744   0.343E+00    0.124E+00
DAV:   3    -0.293800905131E+03    0.18465E-01   -0.55895E-02  5112   0.116E+00    0.803E-01
DAV:   4    -0.293793670784E+03    0.72343E-02   -0.15625E-02  4296   0.626E-01    0.535E-01
DAV:   5    -0.293791285587E+03    0.23852E-02   -0.46492E-03  2536   0.282E-01    0.387E-01
DAV:   6    -0.293790393287E+03    0.89230E-03   -0.27016E-03  2320   0.193E-01    0.287E-01
DAV:   7    -0.293790062591E+03    0.33070E-03   -0.13716E-03  2008   0.195E-01
   1 F= -.29379006E+03 E0= -.29379006E+03  d E =-.439714E-14
```

These are its levels at every point that was run.

```
 k-point     1 :       0.0000    0.0000    0.0000
  band No.  band energies     occupation
    287       1.5125      2.00000
    288       1.5135      2.00000
    289       4.3000      0.00000
    290       4.4676      0.00000
 k-point     2 :       0.2500    0.0000    0.0000
  band No.  band energies     occupation
    287       1.3750      2.00000
    288       1.3755      2.00000
    289       4.9529      0.00000
    290       5.0432      0.00000
 k-point     3 :       0.5000    0.0000    0.0000
  band No.  band energies     occupation
    287       1.5468      2.00000
    288       1.5469      2.00000
    289       6.1382      0.00000
    290       6.1592      0.00000
 k-point     4 :       0.0000    0.5000    0.0000
  band No.  band energies     occupation
    287       1.3686      2.00000
    288       1.3686      2.00000
    289       5.2580      0.00000
    290       5.2580      0.00000
 k-point     5 :       0.2500    0.5000    0.0000
  band No.  band energies     occupation
    287       1.2602      2.00000
    288       1.2602      2.00000
    289       5.7262      0.00000
    290       5.7262      0.00000
 k-point     6 :       0.5000    0.5000    0.0000
  band No.  band energies     occupation
    287       1.1842      2.00000
    288       1.1842      2.00000
    289       6.6823      0.00000
    290       6.6823      0.00000
```

The valence top lies at (0.5, 0, 0) and the conduction bottom at Γ, so the gap is 4.3000 − 1.5469 = 2.753 eV. Among these points the least direct gap is 2.787 eV, at Γ. At the same settings the hybrid thus changes the gap by +1.174 eV. Those settings, with no rVV10, a lower cutoff and fewer points, take the gap from r²SCAN+rVV10's 1.537 to 1.579 eV, which no error bar here covers. Against the gap of the spectrum's own bands, HSE06's lies 2.7531 − 1.5374 = 1.2157 eV higher. Moving all their empty levels up by that puts their least direct gap at 1.537 + 1.216 = 2.75 eV.

For an error bar both were run again on a 3×2×1 mesh. First r²SCAN, then HSE06:

```
 k-point     1 :       0.0000    0.0000    0.0000
  band No.  band energies     occupation
    287       2.3147      2.00000
    288       2.3156      2.00000
    289       3.8942      0.00000
    290       4.0665      0.00000
```

```
 k-point     1 :       0.0000    0.0000    0.0000
  band No.  band energies     occupation
    287       1.5125      2.00000
    288       1.5134      2.00000
    289       4.3006      0.00000
    290       4.4682      0.00000
```

Here the gaps are 3.8942 − 2.3156 = 1.579 eV and 4.3006 − 1.5134 = 2.787 eV, so the hybrid's change is +1.209 eV. HSE06's gaps on the two meshes differ by |2.7531 − 2.7872| = 0.0341 eV.

Heavy atoms' orbitals make up part of the band edges, so r²SCAN was also run with spinors and spin–orbit coupling, self-consistently on a 3×2×1 mesh with the band edges' own points added. Without the coupling it gave edges that are already printed above. These are the edges with it, where each level holds one electron.

```
 k-point     1 :       0.0000    0.0000    0.0000
  band No.  band energies     occupation
    573       2.3524      1.00000
    574       2.3524      1.00000
    575       2.3535      1.00000
    576       2.3535      1.00000
    577       3.8997      0.00000
    578       3.8997      0.00000
    579       4.0727      0.00000
    580       4.0727      0.00000
```

The gap goes from 3.8942 − 2.3156 = 1.579 eV to 3.8997 − 2.3535 = 1.546 eV, a change of -0.032 eV. Added to HSE06's gap, that gives 2.72 eV. The spectrum below leaves the coupling out.

#### Which transitions are allowed

A transition's oscillator strength along an axis is f = ΔE |r|² / (ħ²/2m), with r the dipole between its two states, read from VASP's file WAVEDER. It is added up over degenerate levels, for one spin. ħ²/2m is 3.810 eV Å². Here and below, physical constants are CODATA's. V1 is the highest filled band and C1 the lowest empty one. Here a transition counts as allowed if f reaches 0.05 along some axis, as forbidden if it stays under 0.001, and as weak in between. These are the lowest at the points of the further run, among those from at most the 11 highest filled bands to at most the 7 lowest empty ones, with r²SCAN+rVV10's own energies.

At Γ:

| ΔE (eV) | From | To | r² along x, y, z (Å²) | f along x | f along y | f along z | Kind |
| --- | --- | --- | --- | --- | --- | --- | --- |
| 1.538 | V1+2 (Ag d 65% and O p 26%) | C1 (Ag d 37%, Ag s 27% and F s 10%) | 0.0000, 0.0000, 0.0010 | 0.0000 | 0.0000 | 0.0004 | forbidden |
| 1.714 | V1+2 (Ag d 65% and O p 26%) | C2 (Ag d 37%, Ag s 24% and O s 10%) | 0.0001, 0.0000, 0.0001 | 0.0001 | 0.0000 | 0.0001 | forbidden |
| 1.749 | V3 (Ag d 66%, O p 15% and F p 15%) | C1 (Ag d 37%, Ag s 27% and F s 10%) | 0.0000, 0.0025, 0.0000 | 0.0000 | 0.0011 | 0.0000 | weak |
| 1.754 | V4 (Ag d 66%, O p 15% and F p 15%) | C1 (Ag d 37%, Ag s 27% and F s 10%) | 0.0000, 0.0000, 0.0000 | 0.0000 | 0.0000 | 0.0000 | forbidden |
| 1.925 | V3 (Ag d 66%, O p 15% and F p 15%) | C2 (Ag d 37%, Ag s 24% and O s 10%) | 0.0000, 0.0000, 0.0000 | 0.0000 | 0.0000 | 0.0000 | forbidden |
| 1.931 | V4 (Ag d 66%, O p 15% and F p 15%) | C2 (Ag d 37%, Ag s 24% and O s 10%) | 0.0000, 0.0001, 0.0000 | 0.0000 | 0.0000 | 0.0000 | forbidden |
| 2.214 | V1+2 (Ag d 65% and O p 26%) | C3 (Ag s 42%, F s 20%, F p 11% and Ag d 10%) | 0.0393, 0.0000, 0.0351 | 0.0228 | 0.0000 | 0.0204 | weak |
| 2.220 | V5 (Ag d 82% and F p 17%) | C1 (Ag d 37%, Ag s 27% and F s 10%) | 0.0000, 0.0395, 0.0000 | 0.0000 | 0.0230 | 0.0000 | weak |
| 2.239 | V6 (Ag d 83% and F p 16%) | C1 (Ag d 37%, Ag s 27% and F s 10%) | 0.0000, 0.0000, 0.0000 | 0.0000 | 0.0000 | 0.0000 | forbidden |
| 2.281 | V7 (Ag d 79% and F p 17%) | C1 (Ag d 37%, Ag s 27% and F s 10%) | 0.0000, 0.0000, 0.0000 | 0.0000 | 0.0000 | 0.0000 | forbidden |
| 2.309 | V8 (Ag d 69%, F p 17% and O p 12%) | C1 (Ag d 37%, Ag s 27% and F s 10%) | 0.0141, 0.0000, 0.0282 | 0.0085 | 0.0000 | 0.0171 | weak |
| 2.331 | V9 (Ag d 83% and F p 16%) | C1 (Ag d 37%, Ag s 27% and F s 10%) | 0.0000, 0.0129, 0.0000 | 0.0000 | 0.0079 | 0.0000 | weak |

The lowest transition, at Γ, goes from Ag d 65% and O p 26% to Ag d 37%, Ag s 27% and F s 10%. It is forbidden. The lowest allowed one at the points listed lies 0.877 eV higher, at Γ.

#### The spectrum

These are rows of VASP's imaginary part, every 0.1 eV and then every 0.5, on the 6×4×1 mesh, from just under the gap, before any shift.

```
  frequency dependent IMAGINARY DIELECTRIC FUNCTION (independent particle, no local field effects) density-density
     E(ev)      X         Y         Z
    1.300000    0.000000    0.000000    0.000001
    1.400000    0.000001    0.000000    0.000055
    1.500000    0.000005    0.000002    0.000314
    1.600000    0.000017    0.000104    0.000254
    1.700000    0.000061    0.001677    0.000079
    1.800000    0.000163    0.014559    0.000239
    1.900000    0.000550    0.038346    0.000585
    2.000000    0.003916    0.092367    0.001640
    2.100000    0.011782    0.124399    0.008705
    2.200000    0.028150    0.142616    0.024121
    2.300000    0.045499    0.171620    0.027074
    2.400000    0.081005    0.257800    0.044402
    2.500000    0.106048    0.178994    0.096378
    2.600000    0.095288    0.252917    0.129939
    2.700000    0.121031    0.714135    0.175466
    2.800000    0.127978    0.667462    0.229367
    2.900000    0.195915    0.633143    0.305138
    3.000000    0.221559    0.996972    0.326762
    3.100000    0.201337    0.648102    0.273329
    3.200000    0.333685    0.463506    0.291246
    3.300000    0.466899    0.506038    0.333593
    3.400000    0.411922    0.842261    0.346050
    3.500000    0.551735    0.856669    0.501324
    3.600000    0.606913    0.856527    0.533941
    3.700000    0.543542    0.982753    0.489917
    3.800000    0.597183    0.829989    0.615363
    3.900000    0.798924    0.663100    0.789765
    4.000000    1.152822    0.647068    0.924670
    4.100000    1.305408    0.650546    0.857799
    4.200000    1.064708    0.662341    0.816128
    4.300000    0.991030    0.762468    0.894304
    4.400000    1.159887    0.910140    0.822558
    4.500000    1.009138    0.967687    0.688039
    4.600000    1.079970    1.077511    0.670213
    4.700000    1.275810    1.060273    0.718503
    4.800000    1.593157    1.034556    0.779303
    4.900000    1.629890    1.085682    0.871886
    5.000000    1.204689    1.204627    0.751932
    5.100000    1.265525    1.265935    0.725468
    5.200000    1.742144    1.296803    0.811897
    5.300000    2.008315    1.337060    0.822085
    5.400000    1.486513    1.119099    0.708912
    5.500000    1.271017    1.086918    0.695224
    5.600000    1.449792    1.403725    0.970869
    5.700000    1.366629    1.784573    1.132287
    5.800000    1.199678    1.978617    1.140079
    5.900000    1.091675    1.802081    1.151296
    6.000000    1.014518    1.345410    0.906620
    6.100000    1.023971    1.205586    0.808364
    6.200000    1.249316    1.449487    0.954799
    6.300000    1.649431    1.725128    1.029620
    6.400000    1.617466    1.450434    1.197954
    6.500000    1.551335    1.497220    1.336307
    6.600000    1.550294    1.497959    1.351276
    6.700000    1.429261    1.403728    1.205542
    6.800000    1.190429    1.507223    1.082556
    6.900000    1.505380    1.661902    1.159279
    7.000000    1.636550    1.782685    1.490016
    7.100000    1.598562    1.776004    1.779723
    7.200000    1.551716    1.957336    1.743929
    7.300000    1.571844    1.903816    1.633151
    7.400000    1.799084    1.790537    1.858935
    7.500000    1.589695    1.558698    1.922863
    7.600000    1.383610    1.444623    1.656470
    7.700000    1.444128    1.605603    1.732552
    7.800000    1.571132    1.913920    1.865835
    7.900000    1.607021    1.819256    1.748048
    8.000000    1.418439    1.632170    1.616016
    8.100000    1.357050    1.572344    1.532531
    8.200000    1.456111    1.640020    1.407769
    8.300000    1.552093    1.591335    1.590973
    8.400000    1.633003    1.623085    1.778586
    8.500000    1.548067    1.784104    1.852483
    8.600000    1.666855    1.815644    1.946023
    8.700000    1.763590    1.752778    2.018481
    8.800000    1.852377    1.726939    2.010455
    8.900000    1.944200    1.602937    1.818249
    9.000000    1.827136    1.618732    1.820368
    9.100000    1.670225    1.701460    1.885972
    9.200000    1.596354    1.590838    1.879067
    9.300000    1.587200    1.543497    1.876106
    9.400000    1.655996    1.675736    1.802153
    9.500000    1.582064    1.656615    1.742261
    9.600000    1.428934    1.569468    1.773336
    9.700000    1.401740    1.607675    1.769401
    9.800000    1.515493    1.647547    1.691895
    9.900000    1.478851    1.566412    1.625111
   10.000000    1.508670    1.546214    1.713693
   10.100000    1.493136    1.651550    1.649164
   10.200000    1.497583    1.608182    1.596962
   10.300000    1.484292    1.699293    1.526061
   10.400000    1.516577    1.727337    1.552460
   10.500000    1.467364    1.569277    1.508599
   10.600000    1.392794    1.468735    1.505493
   10.700000    1.333960    1.477728    1.487436
   10.800000    1.422027    1.461985    1.533364
   10.900000    1.482195    1.451764    1.419457
   11.000000    1.399548    1.427178    1.293452
   11.100000    1.350723    1.400544    1.291573
   11.200000    1.356717    1.416314    1.353430
   11.300000    1.458475    1.384971    1.349152
   11.400000    1.442708    1.334068    1.272657
   11.500000    1.450342    1.240018    1.219686
   12.000000    1.338650    1.341432    1.308644
   12.500000    1.248450    1.184781    1.286546
   13.000000    1.235970    1.080602    1.377104
   13.500000    1.166730    1.191105    1.254295
   14.000000    1.206297    1.209485    1.267677
   14.500000    1.312523    1.262923    1.298575
   15.000000    1.296218    1.183874    1.241153
   15.500000    1.226320    1.176045    1.257317
   16.000000    1.156457    1.188945    1.224136
   16.500000    1.116308    1.367601    1.339776
   17.000000    1.323941    1.311120    1.388665
   17.500000    1.544414    1.418378    1.453363
   18.000000    1.665449    1.570128    1.601944
   18.500000    1.784390    1.523079    1.566336
   19.000000    1.547668    1.517892    1.532538
   19.500000    1.346384    1.285794    1.417535
   20.000000    1.310501    1.197039    1.346856
   20.500000    1.292062    1.392903    1.445136
   21.000000    1.322714    1.311045    1.508780
   21.500000    1.208279    1.257974    1.323183
   22.000000    1.267986    1.371388    1.287088
   22.500000    1.220409    1.157542    1.125682
   23.000000    1.147178    1.194925    1.176507
   23.500000    1.142798    1.104368    1.038974
```

Every transition under 30 eV was moved up by the 1.216 eV that brings the gap to HSE06's, with its dipole kept, and ε₁ was found again. That takes the mean static permittivity from 2.80 to 2.57, with principal values from 2.50 to 2.64.

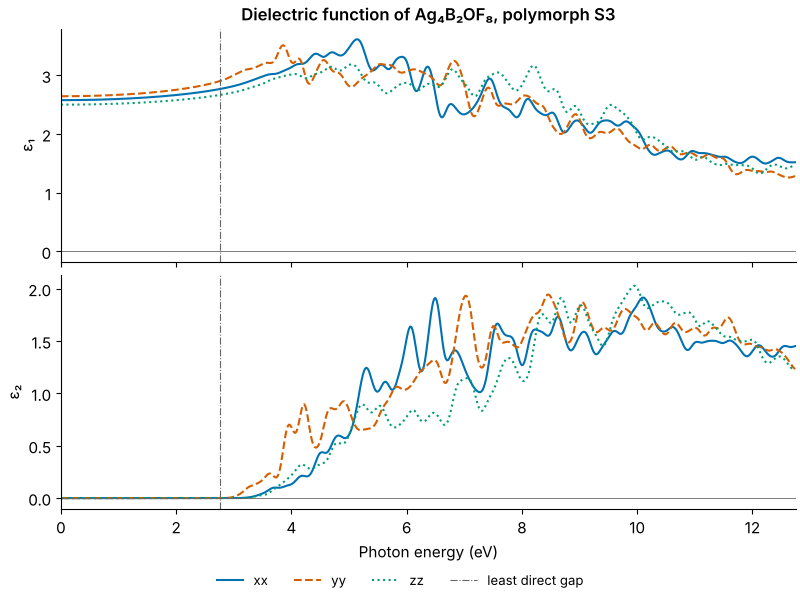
The real (top) and imaginary (bottom) diagonal parts of the dielectric tensor from independent transitions in r²SCAN+rVV10, moved up by 1.22 eV to HSE06's gap, smoothed by 0.05 eV.

The table gives the tensor that results, in the axes above, each value as a mean over 0.02 eV. The complex index is n + ik = √ε, the absorption coefficient is α = 4πk/λ, and the reflectance face on is |(√ε − 1)/(√ε + 1)|². In the table n, k and α are those of the mean of the tensor's diagonal, and R is the mean over its three principal polarisations.

| Energy (eV) | ε₁ xx | ε₁ yy | ε₁ zz | ε₁ xz | ε₂ xx | ε₂ yy | ε₂ zz | ε₂ xz | n | k | α (1/µm) | R (%) |
| --- | --- | --- | --- | --- | --- | --- | --- | --- | --- | --- | --- | --- |
| 0.0 | 2.58 | 2.64 | 2.50 | -0.02 | 0.00 | 0.00 | 0.00 | 0.00 | 1.605 | 0.000 | 0.00 | 5.4 |
| 0.5 | 2.58 | 2.65 | 2.51 | -0.02 | 0.00 | 0.00 | 0.00 | 0.00 | 1.606 | 0.000 | 0.00 | 5.4 |
| 1.0 | 2.60 | 2.67 | 2.52 | -0.02 | 0.00 | 0.00 | 0.00 | 0.00 | 1.611 | 0.000 | 0.00 | 5.5 |
| 1.5 | 2.62 | 2.70 | 2.54 | -0.02 | 0.00 | 0.00 | 0.00 | 0.00 | 1.619 | 0.000 | 0.00 | 5.6 |
| 1.8 | 2.65 | 2.73 | 2.56 | -0.02 | 0.00 | 0.00 | 0.00 | 0.00 | 1.627 | 0.000 | 0.00 | 5.7 |
| 1.9 | 2.66 | 2.74 | 2.57 | -0.02 | 0.00 | 0.00 | 0.00 | 0.00 | 1.630 | 0.000 | 0.00 | 5.7 |
| 2.0 | 2.67 | 2.75 | 2.58 | -0.02 | 0.00 | 0.00 | 0.00 | 0.00 | 1.633 | 0.000 | 0.00 | 5.8 |
| 2.1 | 2.68 | 2.77 | 2.59 | -0.02 | 0.00 | 0.00 | 0.00 | 0.00 | 1.636 | 0.000 | 0.00 | 5.8 |
| 2.2 | 2.69 | 2.78 | 2.60 | -0.02 | 0.00 | 0.00 | 0.00 | 0.00 | 1.640 | 0.000 | 0.00 | 5.9 |
| 2.3 | 2.70 | 2.80 | 2.61 | -0.02 | 0.00 | 0.00 | 0.00 | 0.00 | 1.643 | 0.000 | 0.00 | 5.9 |
| 2.4 | 2.71 | 2.82 | 2.62 | -0.02 | 0.00 | 0.00 | 0.00 | 0.00 | 1.648 | 0.000 | 0.00 | 6.0 |
| 2.5 | 2.73 | 2.84 | 2.63 | -0.02 | 0.00 | 0.00 | 0.00 | 0.00 | 1.652 | 0.000 | 0.00 | 6.0 |
| 2.6 | 2.74 | 2.86 | 2.64 | -0.02 | 0.00 | 0.00 | 0.00 | 0.00 | 1.658 | 0.000 | 0.00 | 6.1 |
| 2.7 | 2.76 | 2.89 | 2.66 | -0.02 | 0.00 | 0.00 | 0.00 | 0.00 | 1.663 | 0.000 | 0.00 | 6.2 |
| 2.8 | 2.77 | 2.92 | 2.67 | -0.02 | 0.00 | 0.00 | 0.00 | 0.00 | 1.670 | 0.000 | 0.00 | 6.3 |
| 2.9 | 2.80 | 2.95 | 2.69 | -0.02 | 0.00 | 0.00 | 0.00 | 0.00 | 1.677 | 0.000 | 0.00 | 6.4 |
| 3.0 | 2.82 | 3.00 | 2.71 | -0.02 | 0.00 | 0.01 | 0.00 | 0.00 | 1.686 | 0.001 | 0.04 | 6.5 |
| 3.1 | 2.84 | 3.05 | 2.73 | -0.02 | 0.00 | 0.03 | 0.00 | 0.00 | 1.696 | 0.004 | 0.11 | 6.7 |
| 3.2 | 2.87 | 3.10 | 2.76 | -0.01 | 0.00 | 0.08 | 0.00 | 0.00 | 1.707 | 0.008 | 0.27 | 6.8 |
| 3.3 | 2.91 | 3.11 | 2.79 | -0.01 | 0.01 | 0.12 | 0.01 | 0.00 | 1.714 | 0.013 | 0.44 | 6.9 |
| 3.4 | 2.95 | 3.15 | 2.82 | -0.01 | 0.02 | 0.14 | 0.02 | 0.01 | 1.724 | 0.018 | 0.62 | 7.1 |
| 3.5 | 2.98 | 3.19 | 2.85 | -0.01 | 0.04 | 0.16 | 0.03 | 0.01 | 1.735 | 0.023 | 0.80 | 7.2 |
| 3.6 | 3.02 | 3.22 | 2.91 | 0.00 | 0.07 | 0.25 | 0.04 | 0.01 | 1.747 | 0.035 | 1.27 | 7.4 |
| 3.7 | 3.02 | 3.21 | 2.94 | 0.00 | 0.11 | 0.20 | 0.09 | 0.05 | 1.749 | 0.038 | 1.42 | 7.4 |
| 3.8 | 3.05 | 3.48 | 2.97 | -0.03 | 0.09 | 0.21 | 0.12 | 0.06 | 1.780 | 0.040 | 1.56 | 7.9 |
| 3.9 | 3.09 | 3.52 | 3.00 | -0.05 | 0.12 | 0.67 | 0.17 | 0.04 | 1.792 | 0.089 | 3.51 | 8.2 |
| 4.0 | 3.14 | 3.15 | 3.02 | -0.06 | 0.13 | 0.70 | 0.22 | 0.06 | 1.764 | 0.098 | 3.99 | 7.8 |
| 4.1 | 3.20 | 3.31 | 3.03 | -0.12 | 0.18 | 0.57 | 0.29 | 0.03 | 1.786 | 0.098 | 4.06 | 8.1 |
| 4.2 | 3.19 | 3.19 | 2.96 | -0.11 | 0.22 | 0.99 | 0.34 | -0.04 | 1.770 | 0.146 | 6.21 | 8.1 |
| 4.3 | 3.26 | 2.77 | 2.96 | -0.06 | 0.19 | 0.70 | 0.27 | -0.06 | 1.734 | 0.112 | 4.90 | 7.5 |
| 4.4 | 3.39 | 3.00 | 3.02 | 0.00 | 0.31 | 0.46 | 0.29 | -0.07 | 1.774 | 0.099 | 4.41 | 7.9 |
| 4.5 | 3.33 | 3.22 | 3.05 | 0.06 | 0.46 | 0.51 | 0.33 | -0.01 | 1.793 | 0.121 | 5.52 | 8.2 |
| 4.6 | 3.31 | 3.28 | 3.10 | 0.05 | 0.41 | 0.82 | 0.33 | 0.08 | 1.803 | 0.144 | 6.71 | 8.5 |
| 4.7 | 3.42 | 3.06 | 3.17 | -0.05 | 0.52 | 0.87 | 0.47 | 0.16 | 1.802 | 0.171 | 8.16 | 8.6 |
| 4.8 | 3.35 | 3.06 | 3.07 | -0.17 | 0.61 | 0.84 | 0.54 | 0.09 | 1.787 | 0.186 | 9.06 | 8.4 |
| 4.9 | 3.33 | 2.97 | 3.10 | -0.18 | 0.57 | 0.96 | 0.50 | 0.02 | 1.780 | 0.190 | 9.45 | 8.4 |
| 5.0 | 3.47 | 2.79 | 3.19 | -0.19 | 0.59 | 0.84 | 0.60 | -0.05 | 1.786 | 0.189 | 9.58 | 8.4 |
| 5.1 | 3.62 | 2.82 | 3.18 | -0.13 | 0.75 | 0.68 | 0.76 | -0.11 | 1.802 | 0.203 | 10.51 | 8.6 |
| 5.2 | 3.61 | 2.94 | 3.04 | -0.06 | 1.09 | 0.65 | 0.92 | -0.07 | 1.805 | 0.245 | 12.92 | 8.9 |
| 5.3 | 3.28 | 3.00 | 2.87 | -0.14 | 1.30 | 0.66 | 0.87 | -0.07 | 1.767 | 0.266 | 14.29 | 8.6 |
| 5.4 | 3.04 | 3.08 | 2.88 | -0.06 | 1.11 | 0.67 | 0.80 | -0.15 | 1.749 | 0.245 | 13.41 | 8.2 |
| 5.5 | 3.16 | 3.20 | 2.86 | -0.02 | 0.98 | 0.75 | 0.89 | -0.09 | 1.770 | 0.247 | 13.75 | 8.5 |
| 5.6 | 3.19 | 3.17 | 2.70 | -0.02 | 1.13 | 0.89 | 0.85 | -0.09 | 1.759 | 0.273 | 15.47 | 8.5 |
| 5.7 | 3.05 | 3.19 | 2.70 | 0.00 | 1.06 | 0.95 | 0.70 | -0.04 | 1.746 | 0.258 | 14.92 | 8.2 |
| 5.8 | 3.28 | 3.12 | 2.80 | -0.03 | 1.04 | 1.08 | 0.67 | -0.05 | 1.770 | 0.262 | 15.41 | 8.5 |
| 5.9 | 3.31 | 3.03 | 2.86 | -0.01 | 1.24 | 1.04 | 0.71 | -0.03 | 1.773 | 0.282 | 16.84 | 8.7 |
| 6.0 | 3.31 | 3.07 | 2.88 | -0.07 | 1.54 | 1.03 | 0.77 | 0.00 | 1.784 | 0.312 | 18.99 | 9.1 |
| 6.1 | 2.82 | 3.11 | 2.82 | -0.07 | 1.69 | 1.09 | 0.87 | -0.08 | 1.743 | 0.349 | 21.57 | 8.9 |
| 6.2 | 2.69 | 3.10 | 2.72 | -0.01 | 1.25 | 1.19 | 0.78 | -0.06 | 1.712 | 0.313 | 19.65 | 8.2 |
| 6.3 | 3.09 | 3.04 | 2.82 | -0.03 | 1.19 | 1.24 | 0.71 | -0.01 | 1.753 | 0.299 | 19.08 | 8.6 |
| 6.4 | 3.19 | 3.00 | 2.87 | -0.09 | 1.69 | 1.29 | 0.80 | -0.01 | 1.773 | 0.355 | 23.02 | 9.3 |
| 6.5 | 2.67 | 2.90 | 2.81 | -0.11 | 2.01 | 1.34 | 0.83 | -0.07 | 1.719 | 0.406 | 26.72 | 9.2 |
| 6.6 | 2.18 | 2.78 | 2.80 | -0.06 | 1.58 | 1.17 | 0.73 | -0.08 | 1.647 | 0.352 | 23.52 | 7.9 |
| 6.7 | 2.47 | 3.07 | 3.00 | -0.10 | 1.24 | 1.06 | 0.68 | -0.05 | 1.712 | 0.290 | 19.72 | 8.1 |
| 6.8 | 2.52 | 3.27 | 3.15 | -0.15 | 1.43 | 1.35 | 0.93 | -0.10 | 1.761 | 0.351 | 24.18 | 9.2 |
| 6.9 | 2.37 | 3.19 | 2.98 | -0.14 | 1.40 | 1.72 | 1.13 | -0.18 | 1.737 | 0.408 | 28.52 | 9.3 |
| 7.0 | 2.32 | 2.86 | 2.87 | -0.08 | 1.24 | 1.96 | 1.13 | -0.25 | 1.693 | 0.426 | 30.20 | 8.9 |
| 7.1 | 2.38 | 2.38 | 2.73 | 0.03 | 1.12 | 1.88 | 1.17 | -0.28 | 1.636 | 0.424 | 30.51 | 8.4 |
| 7.2 | 2.50 | 2.27 | 2.60 | 0.14 | 1.03 | 1.39 | 0.95 | -0.21 | 1.606 | 0.350 | 25.55 | 7.3 |
| 7.3 | 2.69 | 2.56 | 2.82 | 0.17 | 0.99 | 1.21 | 0.79 | -0.09 | 1.667 | 0.299 | 22.13 | 7.5 |
| 7.4 | 2.95 | 2.86 | 2.98 | 0.11 | 1.17 | 1.37 | 0.93 | 0.02 | 1.743 | 0.331 | 24.86 | 8.7 |
| 7.5 | 2.92 | 2.63 | 3.02 | -0.02 | 1.61 | 1.73 | 1.02 | -0.01 | 1.741 | 0.417 | 31.68 | 9.6 |
| 7.6 | 2.53 | 2.45 | 3.07 | 0.01 | 1.68 | 1.49 | 1.17 | -0.07 | 1.693 | 0.428 | 32.99 | 9.1 |
| 7.7 | 2.46 | 2.54 | 2.96 | -0.02 | 1.55 | 1.49 | 1.32 | -0.02 | 1.684 | 0.432 | 33.68 | 8.9 |
| 7.8 | 2.41 | 2.50 | 2.82 | -0.07 | 1.55 | 1.49 | 1.35 | -0.11 | 1.664 | 0.441 | 34.83 | 8.7 |
| 7.9 | 2.24 | 2.52 | 2.71 | 0.03 | 1.46 | 1.42 | 1.24 | -0.11 | 1.634 | 0.421 | 33.67 | 8.2 |
| 8.0 | 2.41 | 2.66 | 2.82 | -0.07 | 1.20 | 1.49 | 1.11 | -0.02 | 1.666 | 0.380 | 30.77 | 8.1 |
| 8.1 | 2.66 | 2.66 | 3.04 | -0.15 | 1.44 | 1.63 | 1.13 | -0.18 | 1.718 | 0.408 | 33.51 | 9.1 |
| 8.2 | 2.47 | 2.57 | 3.22 | -0.06 | 1.64 | 1.76 | 1.41 | -0.25 | 1.723 | 0.465 | 38.68 | 9.8 |
| 8.3 | 2.37 | 2.50 | 3.02 | -0.04 | 1.59 | 1.75 | 1.77 | -0.33 | 1.698 | 0.503 | 42.28 | 9.8 |
| 8.4 | 2.30 | 2.46 | 2.76 | 0.14 | 1.57 | 1.94 | 1.75 | -0.41 | 1.668 | 0.525 | 44.71 | 9.9 |
| 8.5 | 2.38 | 2.17 | 2.71 | 0.24 | 1.53 | 1.94 | 1.64 | -0.27 | 1.640 | 0.519 | 44.71 | 9.6 |
| 8.6 | 2.31 | 2.04 | 2.81 | 0.22 | 1.78 | 1.81 | 1.80 | -0.28 | 1.640 | 0.548 | 47.78 | 9.9 |
| 8.7 | 2.00 | 1.98 | 2.49 | 0.37 | 1.65 | 1.60 | 1.96 | -0.26 | 1.569 | 0.554 | 48.85 | 9.3 |
| 8.8 | 2.05 | 2.15 | 2.33 | 0.43 | 1.41 | 1.46 | 1.69 | -0.10 | 1.554 | 0.489 | 43.61 | 8.2 |
| 8.9 | 2.24 | 2.36 | 2.52 | 0.39 | 1.42 | 1.56 | 1.68 | 0.02 | 1.614 | 0.481 | 43.41 | 8.7 |
| 9.0 | 2.23 | 2.29 | 2.40 | 0.33 | 1.56 | 1.88 | 1.87 | 0.09 | 1.614 | 0.549 | 50.04 | 9.5 |
| 9.1 | 2.10 | 1.97 | 2.18 | 0.29 | 1.61 | 1.85 | 1.79 | 0.11 | 1.549 | 0.565 | 52.13 | 9.1 |
| 9.2 | 1.98 | 1.91 | 2.17 | 0.26 | 1.45 | 1.65 | 1.62 | 0.18 | 1.514 | 0.519 | 48.44 | 8.1 |
| 9.3 | 2.15 | 2.02 | 2.18 | 0.15 | 1.35 | 1.56 | 1.55 | 0.19 | 1.533 | 0.485 | 45.68 | 7.8 |
| 9.4 | 2.23 | 2.05 | 2.30 | 0.12 | 1.46 | 1.64 | 1.42 | 0.13 | 1.558 | 0.483 | 46.05 | 8.1 |
| 9.5 | 2.24 | 2.00 | 2.51 | 0.13 | 1.53 | 1.60 | 1.54 | 0.14 | 1.579 | 0.493 | 47.49 | 8.4 |
| 9.6 | 2.17 | 2.10 | 2.48 | 0.09 | 1.62 | 1.61 | 1.76 | 0.15 | 1.588 | 0.523 | 50.88 | 8.9 |
| 9.7 | 2.13 | 2.09 | 2.40 | 0.10 | 1.55 | 1.77 | 1.83 | 0.11 | 1.581 | 0.543 | 53.40 | 9.1 |
| 9.8 | 2.25 | 1.93 | 2.32 | 0.11 | 1.63 | 1.82 | 1.93 | 0.16 | 1.578 | 0.569 | 56.49 | 9.5 |
| 9.9 | 2.15 | 1.83 | 2.21 | 0.04 | 1.78 | 1.75 | 2.01 | 0.18 | 1.555 | 0.595 | 59.66 | 9.6 |
| 10.0 | 2.09 | 1.79 | 1.99 | 0.02 | 1.84 | 1.74 | 2.04 | 0.13 | 1.527 | 0.613 | 62.12 | 9.7 |
| 10.1 | 1.91 | 1.72 | 1.88 | 0.04 | 1.94 | 1.63 | 1.85 | 0.12 | 1.485 | 0.608 | 62.25 | 9.2 |
| 10.2 | 1.71 | 1.84 | 1.96 | 0.03 | 1.85 | 1.59 | 1.81 | 0.15 | 1.480 | 0.592 | 61.21 | 8.9 |
| 10.3 | 1.62 | 1.77 | 1.94 | -0.03 | 1.69 | 1.70 | 1.85 | 0.13 | 1.462 | 0.598 | 62.40 | 8.9 |
| 10.4 | 1.69 | 1.69 | 1.87 | -0.01 | 1.59 | 1.61 | 1.89 | 0.10 | 1.447 | 0.586 | 61.80 | 8.6 |
| 10.5 | 1.73 | 1.76 | 1.80 | -0.01 | 1.58 | 1.54 | 1.88 | 0.11 | 1.447 | 0.576 | 61.31 | 8.4 |
| 10.6 | 1.70 | 1.81 | 1.69 | -0.07 | 1.65 | 1.65 | 1.82 | 0.16 | 1.443 | 0.592 | 63.63 | 8.7 |
| 10.7 | 1.58 | 1.67 | 1.71 | -0.13 | 1.60 | 1.68 | 1.74 | 0.03 | 1.415 | 0.591 | 64.13 | 8.5 |
| 10.8 | 1.56 | 1.66 | 1.71 | -0.02 | 1.46 | 1.58 | 1.77 | -0.03 | 1.402 | 0.570 | 62.45 | 8.0 |
| 10.9 | 1.70 | 1.69 | 1.65 | 0.02 | 1.39 | 1.60 | 1.78 | 0.04 | 1.413 | 0.563 | 62.19 | 8.0 |
| 11.0 | 1.71 | 1.66 | 1.54 | -0.02 | 1.51 | 1.64 | 1.72 | 0.06 | 1.403 | 0.578 | 64.41 | 8.1 |
| 11.1 | 1.67 | 1.57 | 1.61 | -0.05 | 1.48 | 1.58 | 1.61 | 0.03 | 1.390 | 0.560 | 63.03 | 7.7 |
| 11.2 | 1.68 | 1.66 | 1.60 | 0.00 | 1.50 | 1.54 | 1.71 | -0.01 | 1.401 | 0.565 | 64.11 | 7.9 |
| 11.3 | 1.65 | 1.64 | 1.51 | 0.02 | 1.50 | 1.64 | 1.66 | 0.03 | 1.389 | 0.576 | 66.02 | 8.0 |
| 11.4 | 1.61 | 1.58 | 1.47 | -0.01 | 1.50 | 1.61 | 1.61 | 0.03 | 1.372 | 0.574 | 66.29 | 7.9 |
| 11.5 | 1.62 | 1.61 | 1.49 | 0.01 | 1.47 | 1.68 | 1.53 | 0.00 | 1.376 | 0.567 | 66.09 | 7.8 |
| 11.6 | 1.59 | 1.43 | 1.49 | 0.06 | 1.52 | 1.75 | 1.55 | 0.01 | 1.360 | 0.590 | 69.41 | 8.1 |
| 11.7 | 1.52 | 1.30 | 1.47 | 0.08 | 1.48 | 1.60 | 1.51 | 0.08 | 1.327 | 0.576 | 68.30 | 7.7 |
| 11.8 | 1.49 | 1.34 | 1.48 | 0.03 | 1.41 | 1.47 | 1.50 | 0.14 | 1.321 | 0.553 | 66.15 | 7.2 |
| 11.9 | 1.56 | 1.40 | 1.46 | -0.05 | 1.33 | 1.47 | 1.49 | 0.13 | 1.329 | 0.539 | 64.99 | 7.0 |
| 12.0 | 1.63 | 1.36 | 1.43 | -0.08 | 1.40 | 1.47 | 1.53 | 0.06 | 1.334 | 0.551 | 67.02 | 7.3 |
| 12.1 | 1.57 | 1.38 | 1.31 | -0.02 | 1.48 | 1.44 | 1.44 | 0.05 | 1.313 | 0.553 | 67.82 | 7.2 |
| 12.2 | 1.49 | 1.34 | 1.36 | -0.07 | 1.42 | 1.44 | 1.30 | 0.09 | 1.297 | 0.535 | 66.10 | 6.7 |
| 12.3 | 1.52 | 1.37 | 1.46 | -0.09 | 1.35 | 1.40 | 1.29 | 0.02 | 1.309 | 0.514 | 64.11 | 6.5 |
| 12.4 | 1.59 | 1.34 | 1.49 | -0.07 | 1.35 | 1.43 | 1.34 | 0.00 | 1.320 | 0.520 | 65.36 | 6.6 |
| 12.5 | 1.60 | 1.29 | 1.44 | -0.08 | 1.45 | 1.40 | 1.36 | -0.02 | 1.314 | 0.533 | 67.59 | 6.8 |
| 12.6 | 1.52 | 1.26 | 1.41 | -0.03 | 1.45 | 1.34 | 1.29 | -0.09 | 1.293 | 0.527 | 67.24 | 6.6 |
| 12.7 | 1.52 | 1.27 | 1.46 | 0.07 | 1.44 | 1.25 | 1.22 | -0.04 | 1.293 | 0.505 | 64.95 | 6.2 |
| 13.0 | 1.39 | 1.42 | 1.52 | 0.04 | 1.48 | 1.29 | 1.42 | 0.03 | 1.313 | 0.531 | 70.01 | 6.8 |
| 13.5 | 1.40 | 1.22 | 1.39 | -0.03 | 1.27 | 1.24 | 1.28 | 0.09 | 1.260 | 0.502 | 68.73 | 6.0 |
| 14.0 | 1.40 | 1.33 | 1.43 | 0.01 | 1.28 | 1.08 | 1.23 | 0.10 | 1.269 | 0.471 | 66.83 | 5.5 |
| 14.5 | 1.34 | 1.43 | 1.41 | -0.11 | 1.26 | 1.17 | 1.25 | 0.00 | 1.274 | 0.481 | 70.62 | 5.7 |
| 15.0 | 1.39 | 1.40 | 1.39 | -0.03 | 1.12 | 1.13 | 1.29 | -0.02 | 1.269 | 0.465 | 70.74 | 5.4 |
| 15.5 | 1.42 | 1.39 | 1.35 | -0.08 | 1.26 | 1.20 | 1.25 | -0.01 | 1.274 | 0.487 | 76.43 | 5.8 |
| 16.0 | 1.36 | 1.30 | 1.37 | -0.07 | 1.32 | 1.25 | 1.30 | -0.09 | 1.265 | 0.509 | 82.51 | 6.1 |
| 16.5 | 1.24 | 1.32 | 1.34 | -0.01 | 1.19 | 1.13 | 1.17 | -0.07 | 1.233 | 0.472 | 78.98 | 5.3 |
| 17.0 | 1.26 | 1.41 | 1.35 | -0.05 | 1.18 | 1.15 | 1.27 | -0.03 | 1.253 | 0.480 | 82.62 | 5.6 |
| 17.5 | 1.33 | 1.44 | 1.35 | 0.00 | 1.24 | 1.36 | 1.33 | -0.03 | 1.279 | 0.513 | 90.91 | 6.2 |
| 18.0 | 1.45 | 1.28 | 1.36 | 0.05 | 1.22 | 1.38 | 1.33 | 0.05 | 1.276 | 0.513 | 93.64 | 6.3 |
| 18.5 | 1.49 | 1.35 | 1.31 | -0.04 | 1.39 | 1.32 | 1.42 | 0.00 | 1.292 | 0.533 | 100.03 | 6.7 |
| 19.0 | 1.30 | 1.20 | 1.23 | -0.08 | 1.50 | 1.48 | 1.56 | 0.08 | 1.266 | 0.598 | 115.21 | 7.8 |
| 19.5 | 1.15 | 1.07 | 1.10 | -0.02 | 1.62 | 1.62 | 1.56 | -0.01 | 1.235 | 0.647 | 127.97 | 8.8 |
| 20.0 | 0.79 | 0.87 | 0.95 | -0.11 | 1.58 | 1.49 | 1.53 | 0.04 | 1.147 | 0.668 | 135.50 | 9.3 |
| 20.5 | 0.72 | 0.70 | 0.79 | -0.04 | 1.36 | 1.39 | 1.57 | -0.04 | 1.085 | 0.664 | 137.96 | 9.4 |
| 21.0 | 0.78 | 0.84 | 0.76 | -0.07 | 1.33 | 1.27 | 1.38 | -0.06 | 1.080 | 0.613 | 130.45 | 8.2 |
| 21.5 | 0.75 | 0.89 | 0.83 | -0.05 | 1.26 | 1.37 | 1.40 | -0.02 | 1.095 | 0.613 | 133.54 | 8.1 |
| 22.0 | 0.72 | 0.66 | 0.69 | -0.01 | 1.44 | 1.33 | 1.46 | -0.13 | 1.063 | 0.664 | 147.98 | 9.5 |
| 22.5 | 0.62 | 0.70 | 0.50 | 0.07 | 1.28 | 1.30 | 1.44 | -0.13 | 1.020 | 0.657 | 149.81 | 9.6 |
| 23.0 | 0.64 | 0.67 | 0.47 | 0.08 | 1.31 | 1.28 | 1.33 | 0.03 | 1.006 | 0.649 | 151.29 | 9.6 |
| 23.5 | 0.44 | 0.44 | 0.39 | -0.02 | 1.22 | 1.23 | 1.15 | -0.04 | 0.922 | 0.652 | 155.35 | 10.5 |
| 24.0 | 0.48 | 0.48 | 0.44 | 0.03 | 1.17 | 1.22 | 1.13 | -0.08 | 0.931 | 0.631 | 153.51 | 9.8 |
| 24.5 | 0.38 | 0.43 | 0.33 | 0.12 | 1.14 | 1.09 | 1.09 | -0.09 | 0.880 | 0.629 | 156.18 | 10.5 |
| 25.0 | 0.31 | 0.36 | 0.33 | 0.09 | 1.07 | 1.04 | 0.97 | 0.02 | 0.840 | 0.611 | 154.86 | 10.7 |

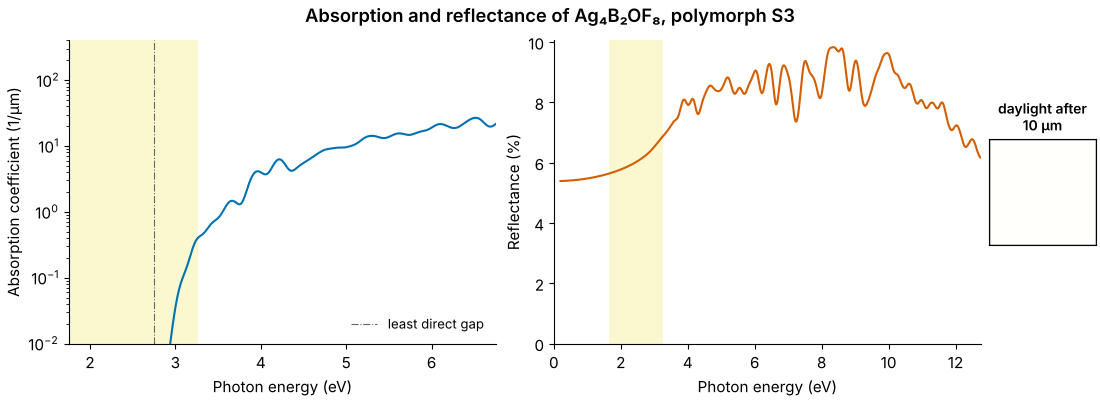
The absorption coefficient of the mean permittivity (left), and the reflectance face on as a mean over polarisations, smoothed by 0.05 eV (middle), moved up by 1.22 eV to HSE06's gap. Yellow marks the visible range. The square is the colour of daylight after 10 µm of the crystal, with no loss to reflection.

Daylight that has passed 10 µm of the crystal has the CIELAB coordinates L* 100, a* -1, b* 2, which is colourless. With no shift it has L* 25, a* 49, b* 43, which is dark red. Daylight and the eye are the CIE's standards, D65 and the observer of 1931. Excitons, which are left out, absorb below the gap, and so could colour it.

These are the most prominent peaks of the mean ε₂ between bands below 13 eV, after smoothing by 0.1 eV. The shares are those of the transitions within 0.25 eV of each, by the shells on which they start and end.

| Energy (eV) | ε₂ | Largest shares |
| --- | --- | --- |
| 6.98 | 1.39 | Ag d → Ag s 22%, Ag d → F p 15% and Ag d → Ag d 9% |
| 8.56 | 1.74 | Ag d → Ag s 17%, Ag d → F p 14% and Ag d → Ag p 11% |
| 9.96 | 1.84 | Ag d → Ag p 16%, Ag d → F p 14% and F p → Ag s 11% |

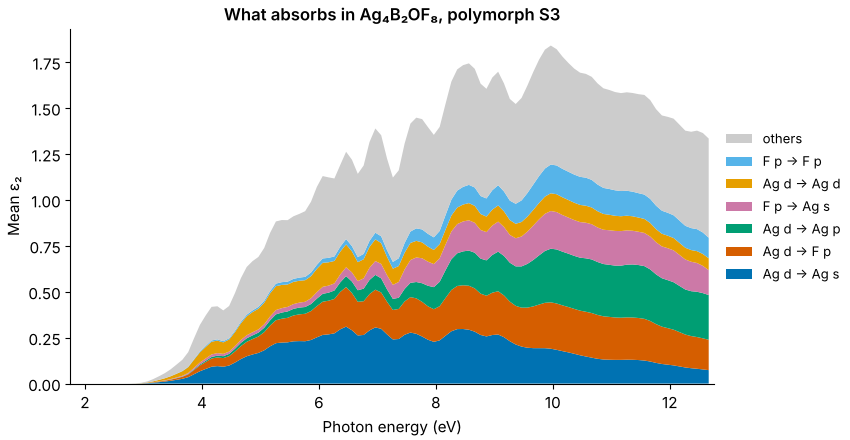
The mean ε₂, moved up by 1.22 eV to HSE06's gap, smoothed by 0.1 eV and split by the shells on which its transitions start and end. The shares are those at the coarser mesh's points, by the states' weights in the atoms' spheres.

#### Energy loss and films

A fast electron loses energy in proportion to −Im(1/ε), which peaks at a plasmon, where ε₁ passes through zero. A peak at which ε₁ stays far from zero comes from transitions between bands, and the main plasmon can lie above the range shown. Local fields, which are left out, move such peaks, and transitions above 30 eV count here only by their static part. The curve is highest near the end of its range, and isn't reliable there, since local fields can damp such a rise strongly and the calculated bands are running out.

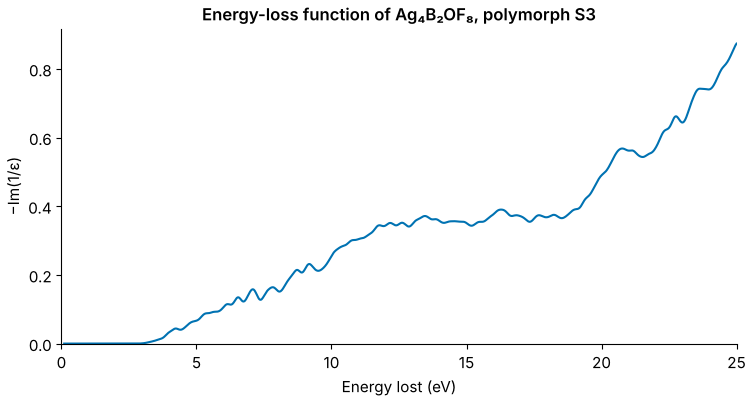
The loss function of the mean permittivity, as fast electrons would see it at small angles, moved up by 1.22 eV to HSE06's gap, smoothed by 0.1 eV.

A free-standing film of thickness d passes the share |(1 − r²) e^(iδ) / (1 − r² e^(2iδ))|² of the light, with r = (√ε − 1)/(√ε + 1) and δ = 2π √ε d/λ. The table gives it in %, for the mean permittivity.

| Wavelength (nm) | 50 nm | 200 nm | 1000 nm |
| --- | --- | --- | --- |
| 193 | 27.2 | 0.7 | 0.0 |
| 248 | 53.3 | 12.8 | 0.0 |
| 355 | 72.4 | 83.2 | 39.5 |
| 405 | 77.6 | 80.6 | 74.5 |
| 486 | 82.5 | 81.5 | 92.0 |
| 589 | 86.6 | 97.0 | 79.7 |
| 656 | 88.7 | 100.0 | 99.7 |
| 1064 | 95.1 | 82.0 | 99.7 |
| 1550 | 97.6 | 81.5 | 98.7 |
| 2500 | 99.0 | 88.8 | 87.2 |

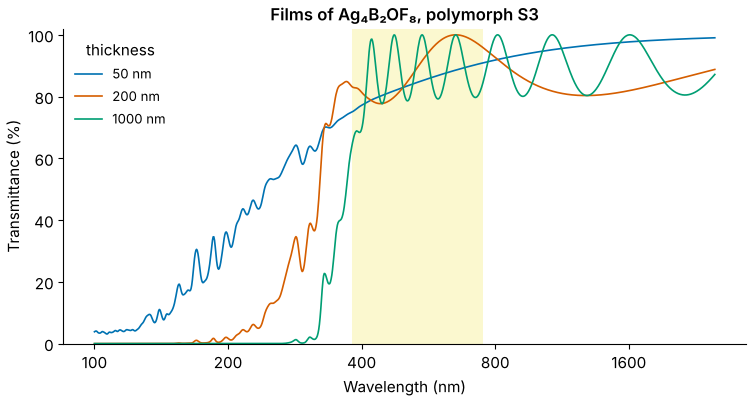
The transmittance of free-standing films of fine grains, with their interference fringes, moved up by 1.22 eV to HSE06's gap. Yellow marks the visible range.

#### Refractive index

Under the gap the principal indices are the roots of the tensor's eigenvalues, and the birefringence is the greatest less the least. The lattice's part, which lowers the index in the infrared, is left out.

| Wavelength (nm) | Least | Middle | Greatest | Mean | Birefringence |
| --- | --- | --- | --- | --- | --- |
| 486 | 1.622 | 1.654 | 1.688 | 1.655 | 0.065 |
| 589 | 1.607 | 1.637 | 1.664 | 1.636 | 0.057 |
| 656 | 1.601 | 1.631 | 1.655 | 1.629 | 0.054 |
| 1064 | 1.588 | 1.615 | 1.636 | 1.613 | 0.049 |
| 1550 | 1.584 | 1.611 | 1.631 | 1.608 | 0.047 |
| 2500 | 1.582 | 1.608 | 1.628 | 1.606 | 0.046 |
| 5000 | 1.581 | 1.607 | 1.627 | 1.605 | 0.046 |

The Abbe number is (n₅₈₉ − 1)/(n₄₈₆ − n₆₅₆) = 0.6360/0.02566 = 25. Infrared phonons and excitons, which are missing, would both lower it.

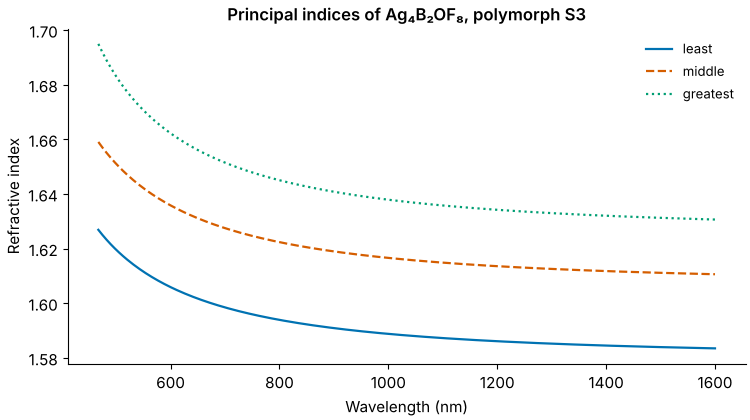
The three principal refractive indices where the crystal doesn't absorb by direct transitions, moved up by 1.22 eV to HSE06's gap. The lattice's part is left out.

Up to 2.06 eV the mean permittivity fits Sellmeier's form n² = 1.9314 + 0.6432 λ²/(λ² − 0.04756), with λ in µm, and misses by 2.3e-05 as a root mean square. From it come the group index, n − λ dn/dλ, and the dispersion of the group velocity, λ³/(2πc²) d²n/dλ². The lattice's part, which turns the dispersion negative in the infrared, is left out.

| Wavelength (nm) | Index | Group index | Dispersion (fs²/mm) |
| --- | --- | --- | --- |
| 656 | 1.629 | 1.684 | 222 |
| 1064 | 1.613 | 1.632 | 109 |
| 1550 | 1.609 | 1.617 | 70 |
| 2500 | 1.606 | 1.609 | 41 |

#### Excitons

The band structure's run gave the edges' curvatures along x, y and z, as inverse masses in units of the free electron's: 0.961, 0.283, -0.005 for holes and 1.501, 1.795, 1.060 for electrons. Their means are 0.413 and 1.452, so the reduced mass is μ = 1/(0.413 + 1.452) = 0.536. With the electronic permittivity ε = 2.57, the hydrogen model binds an exciton by 13.606 eV × μ/ε² = 1101 meV, at a radius of 0.529 Å × ε/μ = 2.5 Å. That radius is under 8 Å, the least at which the model is trusted here, so the number only says that the exciton is tightly bound.

#### As a solar absorber

A film of thickness d with a mirror behind it absorbs the share 1 − exp(−2αd) of each energy in the standard spectrum AM1.5G (ASTM G173, 1000 W/m²), which gives its short-circuit current J. Its dark current is taken as the emission of a perfect absorber with its gap of 2.7531 eV, without spin–orbit coupling, at 300 K: J₀ = 2πq (kT)³ (x² + 2x + 2) exp(−x)/(h³c²) = 1.78e-40 mA/cm², with q the electron's charge and x the gap over kT. So a weak edge lowers the current, and isn't allowed to raise the open-circuit voltage, V = kT ln(J/J₀ + 1)/q. The efficiency is the greatest power on the diode's curve, J × V × the fill factor, over the sunlight's. All the sunlight above the gap would give 3.5 mA/cm² and 7.9%, which is Shockley and Queisser's limit. Defects, reflection and transport are left out.

| Thickness (nm) | J (mA/cm²) | Share of the light above the gap (%) | V (V) | Fill factor | Efficiency (%) |
| --- | --- | --- | --- | --- | --- |
| 50 | 0.10 | 3 | 2.307 | 0.939 | 0.2 |
| 100 | 0.19 | 5 | 2.324 | 0.939 | 0.4 |
| 200 | 0.34 | 10 | 2.339 | 0.940 | 0.8 |
| 500 | 0.66 | 19 | 2.355 | 0.940 | 1.5 |
| 1000 | 0.96 | 28 | 2.365 | 0.940 | 2.1 |
| 2000 | 1.27 | 36 | 2.372 | 0.940 | 2.8 |
| 5000 | 1.63 | 47 | 2.379 | 0.941 | 3.7 |

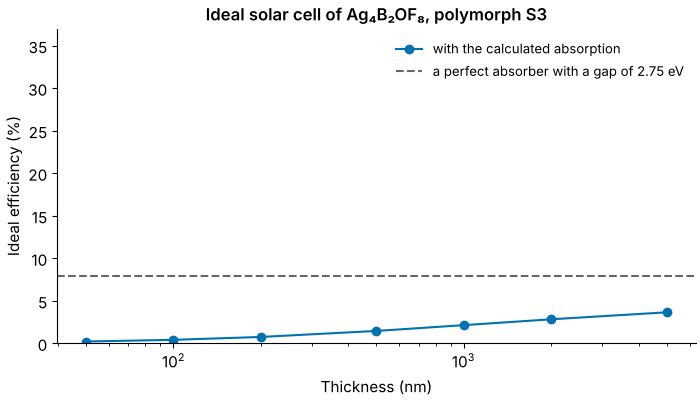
An ideal solar cell's efficiency against the film's thickness, with two passes of the light and a perfect absorber's dark current.

#### Error bars

Each value was found again from the coarser mesh's spectrum, and with the gap raised by its own error bar. Its error bar is the root of the sum of the two changes' squares. That covers the sampling of the Brillouin zone alone, and not along a₃, where both meshes have the same count. The last column has each value with r²SCAN+rVV10's own gap, and so shows how much it hangs on the functional. Neither covers excitons, local fields or the lattice's motion.

|  | Finer mesh | Coarser mesh | Gap raised by its error bar | ± | With no shift |
| --- | --- | --- | --- | --- | --- |
| Mean electronic permittivity after the shift | 2.575 | 2.575 | 2.569 | 0.005 | 2.801 |
| Least principal permittivity | 2.497 | 2.497 | 2.492 | 0.005 | 2.699 |
| Greatest principal permittivity | 2.645 | 2.645 | 2.639 | 0.006 | 2.897 |
| Mean index at 589 nm | 1.6360 | 1.6361 | 1.6338 | 0.0022 | – |
| Birefringence at 589 nm without local fields | 0.0569 | 0.0569 | 0.0563 | 0.0006 | – |
| Abbe number | 24.8 | 24.8 | 25.3 | 0.5 | – |
| Energy at which absorption first reaches 1 per µm (eV) | 3.552 | 3.457 | 3.585 | 0.101 | 2.580 |
| Absorption 0.5 eV above the least direct gap (1/µm) | 0.39 | 0.07 | 0.39 | 0.31 | 0.24 |
| Absorption 1 eV above the least direct gap (1/µm) | 1.30 | 1.42 | 1.32 | 0.12 | 0.86 |
| Ideal solar efficiency of a 500 nm film (%) | 1.46 | 1.23 | 1.35 | 0.26 | 9.99 |
| Ideal solar efficiency of a 2 µm film (%) | 2.83 | 1.88 | 2.62 | 0.98 | 16.22 |
| Solar limit of a perfect absorber with the same gap (%) | 7.89 | 7.89 | 7.32 | 0.57 | 31.63 |
| Reflectance at 589 nm (%) | 5.82 | 5.82 | 5.79 | 0.03 | 7.46 |

The error bar of HSE06's gaps is the 0.0341 eV between its two meshes, and covers the mesh alone.

#### Limits

The shift rests on HSE06. Another hybrid can give another gap, which the error bars don't cover.

The exciton's radius is too small for the hydrogen model, so its binding is only a rough size.

Local fields differ between the axes, so they can change the birefringence by far more than its error bar here. A self-consistent response to a field includes them, and this spectrum doesn't.

Gaussians at a few k-points give the absorption just above the edge as separate bumps, and what they spill under the least direct gap is cut from ε₂ but kept in ε₁. So the onset and any thin film's efficiency are rough.



Further known sources of error: the limited number of empty bands.

## Carrier masses of Ag4B2OF8 (S3)

The bands are VASP's, in r²SCAN, with a Hubbard U where the polymorph has one.

The values are those of state S3, which stands for the polymorph.

### The bands

The cell, in Å, is the one relaxed in r²SCAN+rVV10, with 60 atoms. Tensors below are in its Cartesian frame, directions in square brackets are the nearest short multiples of its vectors, within 8°, and k-points are fractions of its reciprocal vectors.

```
    4.4202     0.0000     0.0375
    0.0000     7.3691     0.0000
   -0.0137     0.0000    23.2283
```

The density was found in r²SCAN without spin–orbit coupling, in VASP, with plane waves to 500 eV on a 6×4×2 mesh. rVV10, which serves the forces, is left out.

VASP printed these iterations, with the energy, its change and the residuals:

```
       N       E                     dE             d eps       ncg     rms          rms(c)
DAV:   1    -0.612061146030E+03   -0.61206E+03   -0.13583E+01 21384   0.148E+01    0.333E+00
DAV:   2    -0.611922560684E+03    0.13859E+00   -0.76579E-01 25152   0.476E+00    0.181E+00
DAV:   3    -0.611915785817E+03    0.67749E-02   -0.20516E-01 24000   0.166E+00    0.834E-01
DAV:   4    -0.611915895558E+03   -0.10974E-03   -0.26743E-02 24176   0.801E-01    0.325E-01
DAV:   5    -0.611913984712E+03    0.19108E-02   -0.42826E-03 24136   0.259E-01    0.595E-02
DAV:   6    -0.611914346841E+03   -0.36213E-03   -0.52672E-04 15264   0.137E-01    0.347E-02
DAV:   7    -0.611914341662E+03    0.51785E-05   -0.82253E-05 10648   0.735E-02
   1 F= -.61191434E+03 E0= -.61191434E+03  d E =-.286002E-79
```

Transport needs the bands' slopes within a few kT of each edge, which a uniform mesh smooths over where a valley is narrow. So the levels were found on a 10×6×2 mesh, and its spacing was then halved, up to three times, wherever a band bends sharply near an edge. That gave 86 distinct k-points, 48 of them on the uniform mesh. 22 valence and 4 conduction bands come within 1.2 eV of the edges, and BoltzTraP2 fitted each by a Fourier series that reaches 86 Å in real space. The density, the levels and the fit took 9650 s on 16 CPUs (AMD EPYC).

These are the levels in eV that VASP returned at those k-points, beginning with the nearest to either edge. V1 is the highest valence level and C1 the lowest conduction level.

| k | V3 | V2 | V1 | C1 | C2 | C3 |
| --- | --- | --- | --- | --- | --- | --- |
| (0, 0, 0.5) | 2.1006 | 2.3125 | 2.3135 | 3.9458 | 3.9831 | 4.7666 |
| (0, 0, 0) | 2.1026 | 2.3125 | 2.3134 | 3.8929 | 4.0647 | 4.5812 |
| (0, 0, 0.25) | 2.1019 | 2.3125 | 2.3134 | 3.9106 | 4.0318 | 4.6394 |
| (0, 0.083, 0.5) | 2.0949 | 2.3070 | 2.3080 | 3.9795 | 4.0165 | 4.7902 |
| (0, 0.083, 0) | 2.0969 | 2.3070 | 2.3079 | 3.9271 | 4.0971 | 4.6083 |
| (0, 0.083, 0.25) | 2.0962 | 2.3069 | 2.3078 | 3.9446 | 4.0646 | 4.6655 |
| (0.5, 0, 0) | 1.7525 | 2.2987 | 2.2989 | 5.7366 | 5.7605 | 5.9192 |
| (0.5, 0, 0.5) | 1.7523 | 2.2988 | 2.2988 | 5.7413 | 5.7543 | 5.9312 |
| (0.05, 0, 0.5) | 2.1015 | 2.2939 | 2.2950 | 3.9716 | 4.0120 | 4.7756 |
| (0.05, 0, −0.25) | 2.1026 | 2.2939 | 2.2950 | 3.9345 | 4.0648 | 4.6521 |
| (0.05, 0, 0.25) | 2.1029 | 2.2942 | 2.2949 | 3.9432 | 4.0504 | 4.6817 |
| (0.05, 0, 0) | 2.1034 | 2.2943 | 2.2947 | 3.9216 | 4.0892 | 4.6101 |
| (0, 0.167, 0) | 2.0836 | 2.2904 | 2.2917 | 4.0272 | 4.1919 | 4.6863 |
| (0, 0.167, 0.5) | 2.0818 | 2.2906 | 2.2916 | 4.0777 | 4.1141 | 4.8564 |
| (0, 0.167, 0.25) | 2.0830 | 2.2905 | 2.2916 | 4.0442 | 4.1605 | 4.7404 |
| (0.05, 0.083, 0.5) | 2.0956 | 2.2890 | 2.2902 | 4.0048 | 4.0450 | 4.7992 |
| (0.05, 0.083, −0.25) | 2.0968 | 2.2890 | 2.2902 | 3.9682 | 4.0972 | 4.6781 |
| (0.05, 0.083, 0.25) | 2.0971 | 2.2892 | 2.2900 | 3.9768 | 4.0827 | 4.7076 |
| (0.05, 0.083, 0) | 2.0976 | 2.2893 | 2.2899 | 3.9553 | 4.1212 | 4.6370 |
| (0.05, 0.167, 0.5) | 2.0824 | 2.2742 | 2.2756 | 4.1020 | 4.1416 | 4.8658 |
| (0.05, 0.167, −0.25) | 2.0836 | 2.2742 | 2.2756 | 4.0666 | 4.1921 | 4.7525 |
| (0.05, 0.167, 0) | 2.0839 | 2.2744 | 2.2754 | 4.0543 | 4.2149 | 4.7143 |
| (0.05, 0.167, 0.25) | 2.0832 | 2.2744 | 2.2754 | 4.0753 | 4.1775 | 4.7815 |
| (0, 0.25, 0) | 2.0732 | 2.2637 | 2.2656 | 4.1858 | 4.3416 | 4.8040 |
| (0, 0.25, 0.25) | 2.0725 | 2.2639 | 2.2654 | 4.2019 | 4.3122 | 4.8517 |
| (0, 0.25, 0.5) | 2.0714 | 2.2642 | 2.2652 | 4.2331 | 4.2690 | 4.9491 |
| (0.4, 0, 0.5) | 1.7383 | 2.2621 | 2.2625 | 5.3079 | 5.3496 | 5.8885 |
| (0.4, 0, 0) | 1.7407 | 2.2621 | 2.2624 | 5.3136 | 5.3426 | 5.9089 |
| (0.05, 0.25, 0) | 2.0729 | 2.2500 | 2.2517 | 4.2113 | 4.3630 | 4.8306 |
| (0.05, 0.25, −0.25) | 2.0728 | 2.2500 | 2.2517 | 4.2226 | 4.3421 | 4.8634 |
| (0.05, 0.25, 0.5) | 2.0717 | 2.2502 | 2.2516 | 4.2557 | 4.2949 | 4.9603 |
| (0.05, 0.25, 0.25) | 2.0719 | 2.2503 | 2.2514 | 4.2313 | 4.3277 | 4.8904 |
| (0.5, 0.167, 0) | 1.7630 | 2.2464 | 2.2472 | 5.8328 | 5.8596 | 5.9762 |
| (0.5, 0.167, 0.5) | 1.7626 | 2.2467 | 2.2469 | 5.8353 | 5.8555 | 5.9847 |
| (0.1, 0, 0.5) | 2.1048 | 2.2406 | 2.2423 | 4.0487 | 4.0958 | 4.8312 |
| (0.1, 0, 0.25) | 2.1061 | 2.2408 | 2.2420 | 4.0301 | 4.1203 | 4.7757 |
| (0.1, 0, −0.25) | 2.1052 | 2.2409 | 2.2420 | 4.0140 | 4.1466 | 4.7196 |
| (0.1, 0, 0) | 2.1063 | 2.2413 | 2.2415 | 4.0057 | 4.1615 | 4.6949 |
| (0.1, 0.083, 0.5) | 2.0982 | 2.2376 | 2.2393 | 4.0808 | 4.1277 | 4.8544 |
| (0.1, 0.083, 0.25) | 2.0995 | 2.2378 | 2.2391 | 4.0626 | 4.1516 | 4.8008 |
| (0.1, 0.083, −0.25) | 2.0990 | 2.2379 | 2.2389 | 4.0465 | 4.1779 | 4.7451 |
| (0.1, 0.083, 0) | 2.0999 | 2.2383 | 2.2385 | 4.0384 | 4.1925 | 4.7211 |
| (0, 0.333, 0) | 2.0759 | 2.2291 | 2.2315 | 4.3903 | 4.5325 | 4.9342 |
| (0, 0.333, 0.5) | 2.0742 | 2.2299 | 2.2308 | 4.4325 | 4.4683 | 5.0293 |
| (0.1, 0.167, 0.5) | 2.0838 | 2.2280 | 2.2298 | 4.1747 | 4.2213 | 4.9199 |
| (0.1, 0.167, 0) | 2.0851 | 2.2286 | 2.2292 | 4.1343 | 4.2831 | 4.7962 |
| (0.4, 0.167, 0) | 1.7674 | 2.2181 | 2.2190 | 5.3972 | 5.4276 | 5.9721 |
| (0.4, 0.167, 0.5) | 1.7661 | 2.2183 | 2.2189 | 5.3927 | 5.4333 | 5.9555 |
| (0.1, 0.333, 0.5) | 2.0704 | 2.1876 | 2.1897 | 4.5160 | 4.5615 | 5.0984 |
| (0.1, 0.333, 0) | 2.0701 | 2.1878 | 2.1895 | 4.4832 | 4.6108 | 5.0299 |
| (0.3, 0, 0.5) | 1.8388 | 2.1843 | 2.1857 | 4.7858 | 4.8399 | 5.4751 |
| (0.3, 0, 0) | 1.8406 | 2.1849 | 2.1850 | 4.7790 | 4.8489 | 5.4542 |
| (0, 0.5, 0) | 2.1077 | 2.1711 | 2.1711 | 4.8268 | 4.8268 | 4.9666 |
| (0, 0.5, 0.5) | 2.1079 | 2.1711 | 2.1711 | 4.8347 | 4.8347 | 4.9543 |
| (0.15, 0.083, 0.25) | 2.1033 | 2.1607 | 2.1629 | 4.1971 | 4.2684 | 4.9393 |
| (0.15, 0.083, 0.5) | 2.1026 | 2.1609 | 2.1627 | 4.2051 | 4.2583 | 4.9573 |
| (0.15, 0.083, 0) | 2.1033 | 2.1611 | 2.1625 | 4.1719 | 4.3083 | 4.8550 |
| (0.15, 0.083, −0.25) | 2.1026 | 2.1615 | 2.1620 | 4.1755 | 4.3024 | 4.8631 |
| (0.15, 0, 0.25) | 2.1134 | 2.1583 | 2.1606 | 4.1663 | 4.2387 | 4.9155 |
| (0.3, 0.167, 0) | 1.8651 | 2.1595 | 2.1605 | 4.8756 | 4.9432 | 5.5291 |
| (0.3, 0.167, 0.5) | 1.8633 | 2.1592 | 2.1605 | 4.8821 | 4.9346 | 5.5477 |
| (0.15, 0, 0.5) | 2.1125 | 2.1585 | 2.1603 | 4.1747 | 4.2281 | 4.9348 |
| (0.15, 0, 0) | 2.1133 | 2.1587 | 2.1602 | 4.1409 | 4.2790 | 4.8299 |
| (0.15, 0, −0.25) | 2.1122 | 2.1589 | 2.1598 | 4.1447 | 4.2727 | 4.8385 |
| (0.1, 0.5, 0) | 2.0879 | 2.1493 | 2.1493 | 4.9034 | 4.9034 | 5.0403 |
| (0.1, 0.5, 0.5) | 2.0879 | 2.1492 | 2.1492 | 4.9094 | 4.9094 | 5.0310 |
| (0.2, 0, 0) | 2.0586 | 2.1252 | 2.1274 | 4.3202 | 4.4366 | 5.0076 |
| (0.2, 0, 0.5) | 2.0579 | 2.1251 | 2.1271 | 4.3444 | 4.4014 | 5.0818 |
| (0.2, 0.167, 0) | 2.0446 | 2.1222 | 2.1250 | 4.4341 | 4.5449 | 5.0982 |
| (0.2, 0.167, 0.5) | 2.0442 | 2.1233 | 2.1240 | 4.4563 | 4.5124 | 5.1640 |
| (0.5, 0.333, 0) | 1.8391 | 2.1203 | 2.1226 | 6.0473 | 6.0815 | 6.1736 |
| (0.5, 0.333, 0.5) | 1.8387 | 2.1209 | 2.1222 | 6.0467 | 6.0823 | 6.1708 |
| (0.4, 0.333, 0) | 1.8547 | 2.1122 | 2.1146 | 5.6243 | 5.6564 | 6.0832 |
| (0.4, 0.333, 0.5) | 1.8541 | 2.1123 | 2.1143 | 5.6223 | 5.6590 | 6.0769 |
| (0.2, 0.333, 0) | 2.0335 | 2.1082 | 2.1116 | 4.7465 | 4.8414 | 5.2924 |
| (0.2, 0.333, 0.5) | 2.0343 | 2.1085 | 2.1114 | 4.7638 | 4.8167 | 5.3238 |
| (0.3, 0.333, 0.5) | 1.9246 | 2.0976 | 2.1016 | 5.1482 | 5.1958 | 5.6757 |
| (0.3, 0.333, 0) | 1.9261 | 2.0984 | 2.1010 | 5.1427 | 5.2030 | 5.6693 |
| (0.2, 0.5, 0.5) | 2.0381 | 2.0966 | 2.0966 | 5.1267 | 5.1267 | 5.2514 |
| (0.2, 0.5, 0) | 2.0382 | 2.0964 | 2.0964 | 5.1239 | 5.1239 | 5.2557 |
| (0.3, 0.5, 0) | 1.9827 | 2.0432 | 2.0432 | 5.4631 | 5.4631 | 5.5924 |
| (0.3, 0.5, 0.5) | 1.9826 | 2.0432 | 2.0432 | 5.4639 | 5.4639 | 5.5912 |
| (0.4, 0.5, 0) | 1.9457 | 2.0142 | 2.0142 | 5.8810 | 5.8810 | 6.0172 |
| (0.4, 0.5, 0.5) | 1.9457 | 2.0142 | 2.0142 | 5.8810 | 5.8810 | 6.0172 |
| (0.5, 0.5, 0) | 1.9343 | 2.0071 | 2.0071 | 6.2008 | 6.2008 | 6.3862 |
| (0.5, 0.5, 0.5) | 1.9343 | 2.0071 | 2.0071 | 6.2008 | 6.2008 | 6.3862 |

BoltzTraP2 returned 2.3135 eV for the valence band's top and 3.8929 eV for the conduction band's bottom. Their difference is a gap of 1.579 eV, against 1.538 eV in the run that relaxed the cell, which had rVV10 and other settings. A semilocal gap is too narrow, and a hybrid functional widens it by mixing in exact exchange. In separate runs in our DFT code, the dielectric-dependent hybrid of r²SCAN made this state's gap 2.988 eV wider than r²SCAN did, so for transport the two sides were moved that much further apart. That matters only for carriers that heat excites across it, and leaves the masses as they are.

A series can swing between its points, so 28 further k-points beside the edges were calculated and kept out of the fit:

| k | V1 calculated | V1 fitted | C1 calculated | C1 fitted |
| --- | --- | --- | --- | --- |
| (0.003, −0.012, −0.022) | 2.3132 | 2.3132 | 3.8938 | 3.8938 |
| (−0.016, −0.009, 0.056) | 2.3115 | 2.3113 | 3.8967 | 3.8963 |
| (−0.01, 0.032, −0.141) | 2.3118 | 2.3118 | 3.9053 | 3.9044 |
| (−0.041, 0.059, 0.114) | 2.2985 | 2.2981 | 3.9310 | 3.9297 |
| (0.003, −0.012, 0.479) | 2.3133 | 2.3133 | 3.9460 | 3.9462 |
| (−0.016, −0.009, −0.444) | 2.3116 | 2.3114 | 3.9459 | 3.9465 |
| (−0.01, 0.032, 0.359) | 2.3119 | 2.3119 | 3.9326 | 3.9361 |
| (−0.041, 0.059, −0.387) | 2.2985 | 2.2982 | 3.9721 | 3.9726 |
| (0.003, 0.155, −0.022) | 2.2946 | 2.2946 | 4.0094 | 4.0089 |
| (−0.016, 0.158, 0.056) | 2.2923 | 2.2922 | 4.0171 | 4.0163 |
| (−0.01, 0.199, −0.141) | 2.2822 | 2.2820 | 4.0884 | 4.0890 |
| (−0.041, 0.226, 0.114) | 2.2644 | 2.2642 | 4.1528 | 4.1529 |
| (0.103, −0.012, −0.022) | 2.2374 | 2.2370 | 4.0123 | 4.0119 |
| (0.084, −0.009, 0.056) | 2.2616 | 2.2630 | 3.9765 | 3.9769 |
| (0.09, 0.032, −0.141) | 2.2540 | 2.2550 | 3.9911 | 3.9890 |
| (0.059, 0.059, 0.114) | 2.2852 | 2.2857 | 3.9557 | 3.9558 |
| (0.103, −0.012, 0.479) | 2.2382 | 2.2378 | 4.0579 | 4.0562 |
| (0.084, −0.009, −0.444) | 2.2622 | 2.2637 | 4.0111 | 4.0148 |
| (0.09, 0.032, 0.359) | 2.2544 | 2.2554 | 4.0310 | 4.0283 |
| (0.059, 0.059, −0.387) | 2.2856 | 2.2861 | 3.9812 | 3.9861 |
| (−0.497, −0.012, −0.022) | 2.2986 | 2.2985 | 5.7362 | 5.7366 |
| (0.484, −0.009, 0.056) | 2.2977 | 2.2976 | 5.7141 | 5.7229 |
| (0.49, 0.032, −0.141) | 2.2965 | 2.2961 | 5.7339 | 5.7352 |
| (0.459, 0.059, 0.114) | 2.2858 | 2.2845 | 5.6297 | 5.6585 |
| (−0.497, −0.012, 0.479) | 2.2985 | 2.2984 | 5.7407 | 5.7412 |
| (0.484, −0.009, −0.444) | 2.2977 | 2.2975 | 5.7142 | 5.7266 |
| (0.49, 0.032, 0.359) | 2.2965 | 2.2961 | 5.7308 | 5.7377 |
| (0.459, 0.059, −0.387) | 2.2857 | 2.2845 | 5.6225 | 5.6589 |

Over all the bands, weighted by how near each level is to its edge, the root mean square miss is 1.0 meV. The series doesn't overshoot the calculated edges.

### Valleys and band edges

A valley is a minimum of a band's distance from the gap. Minima with a barrier of under 15 meV between them count as one valley, which is placed at a point of symmetry if it holds one, and its depth is that of its lowest point. These lie within 0.3 eV of their edge. Copies are those that symmetry makes, less any that are joined in that way, and more copies or bands hold more carriers at the same energy.

| Carriers | k | Depth (eV) | Copies | Bands |
| --- | --- | --- | --- | --- |
| holes | (0, 0, 0.5) | 0.000 | 1 | 2 |
| holes | (0.5, 0, 0) | 0.015 | 1 | 1 |
| holes | (0.5, 0, 0.5) | 0.015 | 1 | 1 |
| holes | (0, 0, 0) | 0.199 | 1 | 1 |
| holes | (0, 0, 0.5) | 0.201 | 1 | 1 |
| holes | (0, 0.5, 0.5) | 0.206 | 1 | 2 |
| electrons | (0, 0, 0) | 0.000 | 1 | 1 |
| electrons | (0, 0, 0.5) | 0.090 | 1 | 1 |

The highest valence band is 0.31 eV wide among the calculated points, and the lowest conduction band 2.31 eV.

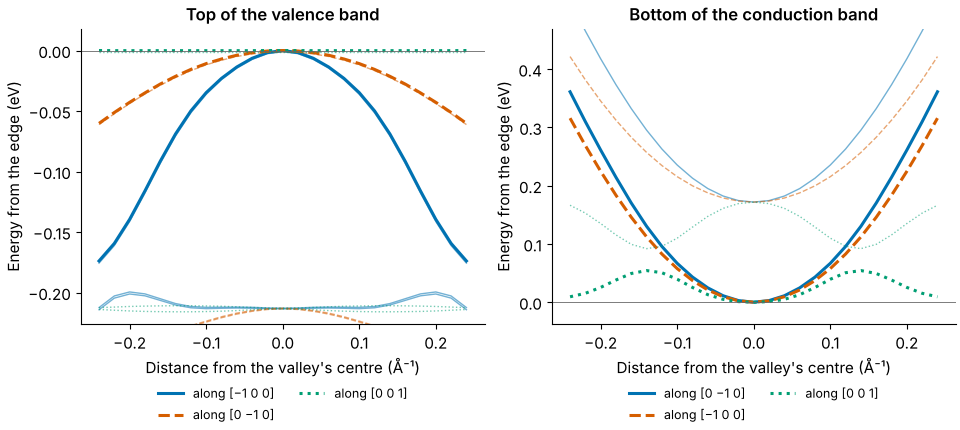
The interpolated bands of Ag4B2OF8 (S3) near each edge, in r²SCAN, along the three principal axes of that side's conductivity. Thick lines are the band at the edge, and thin ones any of the next three that come into view. The two panels have their own scales.

The band at the holes' edge, in eV from that edge, through k = (0, 0, 0.5):

| Distance (Å⁻¹) | Along [−1 0 0] | Along [0 −1 0] | Along [0 0 1] |
| --- | --- | --- | --- |
| −0.24 | −0.1739 | −0.0602 | 0.0000 |
| −0.22 | −0.1594 | −0.0512 | −0.0001 |
| −0.20 | −0.1395 | −0.0428 | −0.0001 |
| −0.18 | −0.1160 | −0.0350 | −0.0001 |
| −0.16 | −0.0915 | −0.0277 | −0.0001 |
| −0.14 | −0.0689 | −0.0213 | −0.0001 |
| −0.12 | −0.0499 | −0.0156 | −0.0001 |
| −0.10 | −0.0348 | −0.0108 | −0.0001 |
| −0.08 | −0.0230 | −0.0070 | −0.0001 |
| −0.06 | −0.0136 | −0.0039 | −0.0001 |
| −0.04 | −0.0064 | −0.0018 | −0.0001 |
| −0.02 | −0.0017 | −0.0004 | 0.0000 |
| 0.00 | 0.0000 | 0.0000 | 0.0000 |
| 0.02 | −0.0017 | −0.0004 | 0.0000 |
| 0.04 | −0.0064 | −0.0018 | −0.0001 |
| 0.06 | −0.0136 | −0.0039 | −0.0001 |
| 0.08 | −0.0230 | −0.0070 | −0.0001 |
| 0.10 | −0.0348 | −0.0108 | −0.0001 |
| 0.12 | −0.0499 | −0.0156 | −0.0001 |
| 0.14 | −0.0689 | −0.0213 | −0.0001 |
| 0.16 | −0.0915 | −0.0277 | −0.0001 |
| 0.18 | −0.1160 | −0.0350 | −0.0001 |
| 0.20 | −0.1395 | −0.0428 | −0.0001 |
| 0.22 | −0.1594 | −0.0512 | −0.0001 |
| 0.24 | −0.1739 | −0.0602 | 0.0000 |

Its rise is its mean move away from the gap at ±0.04 Å⁻¹, and a parabola has m/mₑ = 3.81 eV Å² × k² over that rise. These masses are the fitted series' at this one point, and the next section's average over all the warm carriers.

| Along | Rise (meV) | Mass (mₑ) |
| --- | --- | --- |
| [−1 0 0] | 6.40 | 0.95 |
| [0 −1 0] | 1.80 | 3.4 |
| [0 0 1] | 0.10 | flat |

The band at the electrons' edge, in eV from that edge, through k = (0, 0, 0):

| Distance (Å⁻¹) | Along [0 −1 0] | Along [−1 0 0] | Along [0 0 1] |
| --- | --- | --- | --- |
| −0.24 | 0.3611 | 0.3158 | 0.0093 |
| −0.22 | 0.3098 | 0.2688 | 0.0153 |
| −0.20 | 0.2611 | 0.2246 | 0.0254 |
| −0.18 | 0.2143 | 0.1835 | 0.0381 |
| −0.16 | 0.1702 | 0.1458 | 0.0493 |
| −0.14 | 0.1303 | 0.1121 | 0.0543 |
| −0.12 | 0.0957 | 0.0827 | 0.0506 |
| −0.10 | 0.0667 | 0.0577 | 0.0394 |
| −0.08 | 0.0431 | 0.0372 | 0.0253 |
| −0.06 | 0.0246 | 0.0210 | 0.0129 |
| −0.04 | 0.0111 | 0.0094 | 0.0049 |
| −0.02 | 0.0028 | 0.0024 | 0.0010 |
| 0.00 | 0.0000 | 0.0000 | 0.0000 |
| 0.02 | 0.0028 | 0.0024 | 0.0010 |
| 0.04 | 0.0111 | 0.0094 | 0.0049 |
| 0.06 | 0.0246 | 0.0210 | 0.0129 |
| 0.08 | 0.0431 | 0.0372 | 0.0253 |
| 0.10 | 0.0667 | 0.0577 | 0.0394 |
| 0.12 | 0.0957 | 0.0827 | 0.0506 |
| 0.14 | 0.1303 | 0.1121 | 0.0543 |
| 0.16 | 0.1702 | 0.1458 | 0.0493 |
| 0.18 | 0.2143 | 0.1835 | 0.0381 |
| 0.20 | 0.2611 | 0.2246 | 0.0254 |
| 0.22 | 0.3098 | 0.2688 | 0.0153 |
| 0.24 | 0.3611 | 0.3158 | 0.0093 |

Its rises and masses are found in the same way.

| Along | Rise (meV) | Mass (mₑ) |
| --- | --- | --- |
| [0 −1 0] | 11.10 | 0.55 |
| [−1 0 0] | 9.40 | 0.65 |
| [0 0 1] | 4.90 | 1.2 |

### Effective masses

The mass that counts for conduction averages over every valley and band that the carriers occupy. With one time τ between collisions, σ = ne²τ/m, so the calculated σ/τ and n give the tensor 1/m without any knowledge of τ.

For holes at 300 K, BoltzTraP2 returned these densities and conductivities, with σ/τ in 10¹⁶ S/(m s):

| Fermi level into the band (eV) | Holes per cm³ | xx | xy | xz | yy | yz | zz |
| --- | --- | --- | --- | --- | --- | --- | --- |
| −0.260 | 1.20×10¹⁶ | 0.0230 | 0.0000 | 0.0002 | 0.0123 | 0.0000 | 0.0000 |
| −0.240 | 2.60×10¹⁶ | 0.0499 | 0.0000 | 0.0004 | 0.0266 | 0.0000 | 0.0000 |
| −0.220 | 5.64×10¹⁶ | 0.1082 | 0.0000 | 0.0009 | 0.0577 | 0.0000 | 0.0000 |
| −0.200 | 1.22×10¹⁷ | 0.2345 | 0.0000 | 0.0020 | 0.1251 | 0.0000 | 0.0000 |
| −0.180 | 2.65×10¹⁷ | 0.5082 | 0.0000 | 0.0043 | 0.2710 | 0.0000 | 0.0001 |
| −0.160 | 5.74×10¹⁷ | 1.1009 | 0.0000 | 0.0094 | 0.5872 | 0.0000 | 0.0001 |
| −0.140 | 1.24×10¹⁸ | 2.3838 | 0.0000 | 0.0203 | 1.2717 | 0.0000 | 0.0003 |
| −0.120 | 2.69×10¹⁸ | 5.1548 | 0.0000 | 0.0438 | 2.7510 | 0.0000 | 0.0006 |
| −0.100 | 5.81×10¹⁸ | 11.1161 | 0.0000 | 0.0945 | 5.9371 | 0.0000 | 0.0014 |
| −0.080 | 1.25×10¹⁹ | 23.8308 | 0.0000 | 0.2025 | 12.7497 | 0.0000 | 0.0030 |
| −0.060 | 2.65×10¹⁹ | 50.4685 | 0.0000 | 0.4289 | 27.0963 | 0.0000 | 0.0063 |
| −0.040 | 5.51×10¹⁹ | 104.3180 | 0.0000 | 0.8865 | 56.3961 | 0.0000 | 0.0131 |

Between those rows, the 1.0×10¹⁷ holes per cm³ of a net doping of 10¹⁷ have this σ/τ, in the same unit:

```
    0.1917     0.0000     0.0016
    0.0000     0.1022     0.0000
    0.0016     0.0000     0.0000
```

Dividing by ne²/mₑ = 0.2818, also in that unit, gives 1/m in 1/mₑ:

```
    0.680     0.000     0.006
    0.000     0.363     0.000
    0.006     0.000     0.000
```

Its principal masses are 1.5 along [1 0 0], 2.8 along [0 1 0] and over 30 along [0 0 1]. The conductivity mass of grains side by side is their harmonic mean, 2.88 mₑ. The Fermi level lies 0.205 eV from the edge, inside the gap, where one parabolic band of free electrons would hold 8.96×10¹⁵ per cm³. The density-of-states mass is therefore (1.00×10¹⁷/8.96×10¹⁵)^(2/3) = 4.99 mₑ.

With four different tenths of the k-points left out of the fit, though never the two at the edges, the conductivity mass is 2.875, 2.868, 2.935 and 2.874. Its largest change, 0.059 mₑ, is taken as the error from the sampling.

For electrons at 300 K, BoltzTraP2 returned these densities and conductivities, with σ/τ in 10¹⁶ S/(m s):

| Fermi level into the band (eV) | Electrons per cm³ | xx | xy | xz | yy | yz | zz |
| --- | --- | --- | --- | --- | --- | --- | --- |
| −0.190 | 1.02×10¹⁶ | 0.0416 | 0.0000 | 0.0027 | 0.0499 | 0.0000 | 0.0217 |
| −0.170 | 2.21×10¹⁶ | 0.0902 | 0.0000 | 0.0058 | 0.1082 | 0.0000 | 0.0471 |
| −0.150 | 4.79×10¹⁶ | 0.1953 | 0.0000 | 0.0126 | 0.2344 | 0.0000 | 0.1021 |
| −0.130 | 1.04×10¹⁷ | 0.4229 | 0.0000 | 0.0272 | 0.5073 | 0.0000 | 0.2209 |
| −0.110 | 2.24×10¹⁷ | 0.9141 | 0.0000 | 0.0587 | 1.0967 | 0.0000 | 0.4771 |
| −0.090 | 4.83×10¹⁷ | 1.9699 | 0.0000 | 0.1262 | 2.3634 | 0.0000 | 1.0264 |
| −0.070 | 1.03×10¹⁸ | 4.2168 | 0.0000 | 0.2688 | 5.0595 | 0.0000 | 2.1892 |
| −0.050 | 2.18×10¹⁸ | 8.9052 | 0.0000 | 0.5615 | 10.6859 | 0.0000 | 4.5880 |
| −0.030 | 4.50×10¹⁸ | 18.3212 | 0.0000 | 1.1304 | 21.9895 | 0.0000 | 9.2922 |
| −0.010 | 8.86×10¹⁸ | 36.0238 | 0.0000 | 2.1360 | 43.2557 | 0.0000 | 17.7195 |
| +0.010 | 1.63×10¹⁹ | 66.2387 | 0.0000 | 3.6813 | 79.6049 | 0.0000 | 30.8506 |
| +0.030 | 2.78×10¹⁹ | 112.2440 | 0.0000 | 5.7046 | 135.0910 | 0.0000 | 48.0343 |
| +0.050 | 4.35×10¹⁹ | 175.1160 | 0.0000 | 8.0475 | 211.1900 | 0.0000 | 67.2407 |
| +0.070 | 6.35×10¹⁹ | 254.0700 | 0.0000 | 10.6930 | 307.1610 | 0.0000 | 87.5079 |
| +0.090 | 8.74×10¹⁹ | 347.8410 | 0.0000 | 13.8507 | 421.6670 | 0.0000 | 110.3650 |

Between those rows, the 1.0×10¹⁷ electrons per cm³ of a net doping of 10¹⁷ have this σ/τ, in the same unit:

```
    0.4082     0.0000     0.0263
    0.0000     0.4897     0.0000
    0.0263     0.0000     0.2132
```

Dividing by ne²/mₑ = 0.2818, also in that unit, gives 1/m in 1/mₑ:

```
    1.448     0.000     0.093
    0.000     1.738     0.000
    0.093     0.000     0.757
```

Its principal masses are 0.58 along [0 1 0], 0.68 along [1 0 0] and 1.3 along [0 0 1]. The conductivity mass of grains side by side is their harmonic mean, 0.761 mₑ. The Fermi level lies 0.131 eV from the edge, inside the gap, where one parabolic band of free electrons would hold 1.58×10¹⁷ per cm³. The density-of-states mass is therefore (1.00×10¹⁷/1.58×10¹⁷)^(2/3) = 0.736 mₑ.

With four different tenths of the k-points left out of the fit, though never the two at the edges, the conductivity mass is 0.7623, 0.7594, 0.7587 and 0.7571. Its largest change, 0.0038 mₑ, is taken as the error from the sampling. BoltzTraP2's four fits and sums, for both carriers, took 10 s on 4 CPUs (AMD EPYC).

Hotter carriers reach further from the edge, where a band is no longer a parabola and other valleys begin:

| Carriers | T (K) | Lightest | Middle | Heaviest | Conductivity mass | Density-of-states mass |
| --- | --- | --- | --- | --- | --- | --- |
| holes | 300 | 1.47 | 2.76 | over 30 | 2.88 | 4.99 |
| holes | 600 | 2.11 | 3.45 | over 30 | 3.92 | 4.72 |
| holes | 900 | 2.94 | 4.52 | over 30 | 5.35 | 4.58 |
| electrons | 300 | 0.575 | 0.685 | 1.34 | 0.761 | 0.736 |
| electrons | 600 | 0.588 | 0.709 | 2.02 | 0.832 | 0.750 |
| electrons | 900 | 0.603 | 0.729 | 2.73 | 0.883 | 0.761 |

### The undoped crystal

A band holds carriers as N = 2(m kT/2πħ²)^(3/2) levels at its edge would, with m the density-of-states mass above. Heat then excites nᵢ = √(N_c N_v) exp(−E_g/2kT) of each kind. The gap is 1.579 + 2.988 = 4.567 eV, with the correction from the dielectric-dependent hybrid of r²SCAN, and is kept at its value for atoms at rest. Hybrids differ in how much exact exchange they mix in, and so in the gap. In the calculation of this polymorph's optics, HSE06 widens it by 2.753 − 1.537 = 1.216 eV. That would multiply nᵢ at 300 K by exp((2.988 − 1.216) eV/2kT), which is about 7.7×10¹⁴, and shows how uncertain nᵢ is.

| T (K) | N_c (per cm³) | N_v (per cm³) | E_g/2kT | nᵢ (per cm³) | Fermi level above the valence top (eV) |
| --- | --- | --- | --- | --- | --- |
| 300 | 1.59×10¹⁹ | 2.80×10²⁰ | 88.34 | 2.88×10⁻¹⁹ | 2.321 |
| 600 | 4.61×10¹⁹ | 7.27×10²⁰ | 44.17 | 12.0 | 2.355 |
| 900 | 8.66×10¹⁹ | 1.28×10²¹ | 29.45 | 5.42×10⁷ | 2.388 |

### The Hall effect

With one kind of carrier alone, a Hall measurement gives n/r in place of the carriers' density n. With one time between collisions, the factor r is 1 for a single parabolic band, and departs from it where bands are warped or where light and heavy carriers conduct together. The sums were taken on a mesh of 125×75×21. For each carrier, S is the sum of v²(−∂f/∂E) along an axis, in 1/mₑ, and A is that of the slopes times the band's curvature in the plane of two axes, in 1/mₑ². For a field along axis 3, r₃ = A₁₂/(S₁S₂), and likewise for the others. None is given where the carriers would have to move along an axis with a mass over 3, since they would hop. A time that changes with energy would raise r. The fit and these sums took 9 s on 16 CPUs (AMD EPYC).

For holes, axes 1, 2 and 3 lie along [−1 0 0], [0 1 0] and [0 0 −1].

| T (K) | Per cm³ | S₁ | S₂ | S₃ | A₂₃ | A₁₃ | A₁₂ | r₃ |
| --- | --- | --- | --- | --- | --- | --- | --- | --- |
| 300 | 10¹⁷ | 0.6805 | 0.3629 | 3.646×10⁻⁵ | 8.103×10⁻⁶ | 1.038×10⁻⁵ | 0.2156 | 0.87 |
| 300 | 10¹⁹ | 0.6788 | 0.3629 | 3.632×10⁻⁵ | 8.015×10⁻⁶ | 1.033×10⁻⁵ | 0.2150 | 0.87 |
| 300 | 10²⁰ | 0.6642 | 0.3627 | 3.514×10⁻⁵ | 7.283×10⁻⁶ | 1.002×10⁻⁵ | 0.2096 | 0.87 |
| 600 | 10¹⁷ | 0.4750 | 0.2899 | 3.464×10⁻⁵ | 5.464×10⁻⁶ | 2.822×10⁻⁶ | 0.1325 | 0.96 |
| 600 | 10¹⁹ | 0.4739 | 0.2895 | 3.463×10⁻⁵ | 5.450×10⁻⁶ | 2.783×10⁻⁶ | 0.1321 | 0.96 |
| 600 | 10²⁰ | 0.4641 | 0.2859 | 3.456×10⁻⁵ | 5.334×10⁻⁶ | 2.418×10⁻⁶ | 0.1282 | 0.97 |
| 900 | 10¹⁷ | 0.3397 | 0.2211 | 3.486×10⁻⁵ | 3.893×10⁻⁶ | −1.200×10⁻⁶ | 0.08144 | 1.08 |
| 900 | 10¹⁹ | 0.3390 | 0.2208 | 3.486×10⁻⁵ | 3.885×10⁻⁶ | −1.223×10⁻⁶ | 0.08118 | 1.08 |
| 900 | 10²⁰ | 0.3328 | 0.2179 | 3.488×10⁻⁵ | 3.821×10⁻⁶ | −1.424×10⁻⁶ | 0.07881 | 1.09 |

For electrons, axes 1, 2 and 3 lie along [0 1 0], [1 0 0] and [0 0 −1].

| T (K) | Per cm³ | S₁ | S₂ | S₃ | A₂₃ | A₁₃ | A₁₂ | r₁ | r₂ | r₃ |
| --- | --- | --- | --- | --- | --- | --- | --- | --- | --- | --- |
| 300 | 10¹⁷ | 1.739 | 1.461 | 0.7447 | 1.110 | 1.301 | 2.542 | 1.02 | 1.00 | 1.00 |
| 300 | 10¹⁹ | 1.733 | 1.452 | 0.6949 | 1.034 | 1.210 | 2.518 | 1.02 | 1.00 | 1.00 |
| 300 | 10²⁰ | 1.710 | 1.407 | 0.4376 | 0.6449 | 0.7563 | 2.407 | 1.06 | 1.01 | 1.00 |
| 600 | 10¹⁷ | 1.702 | 1.407 | 0.4985 | 0.7357 | 0.8609 | 2.398 | 1.05 | 1.01 | 1.00 |
| 600 | 10¹⁹ | 1.699 | 1.403 | 0.4810 | 0.7091 | 0.8296 | 2.388 | 1.06 | 1.01 | 1.00 |
| 600 | 10²⁰ | 1.676 | 1.374 | 0.3736 | 0.5455 | 0.6380 | 2.306 | 1.08 | 1.02 | 1.00 |
| 900 | 10¹⁷ | 1.659 | 1.364 | 0.3732 | 0.5459 | 0.6380 | 2.269 | 1.09 | 1.03 | 1.00 |
| 900 | 10¹⁹ | 1.657 | 1.361 | 0.3648 | 0.5331 | 0.6229 | 2.261 | 1.09 | 1.03 | 1.00 |
| 900 | 10²⁰ | 1.635 | 1.339 | 0.3028 | 0.4391 | 0.5125 | 2.195 | 1.11 | 1.04 | 1.00 |

### Limits

A mass's error bar is its largest change when a tenth of the k-points is left out of the fit. That covers the sampling alone, and not the functional or the model. Along [0 0 1] the holes' mass is over 3, so their motion that way would be by hopping, and band transport's values along it aren't to be believed. Two of the holes' bands meet within 0.1 eV of the edge. The series rounds such a crossing, which can move the mass by more than its error bar. Spin–orbit coupling is left out of S3, though heavy elements make up much of a band edge in the run that relaxed the cell, so that side's mass is uncertain. No Boltzmann mobility is given. It would need the static permittivity and the elastic constants of this cell from DFT. Whether the crystal can be doped is a question for its defects.

## Thermoelectric transport in Ag4B2OF8 (S3)

The bands are VASP's, in r²SCAN, with a Hubbard U where the polymorph has one.

The values are those of state S3, which stands for the polymorph. The bands, and any rates of scattering, are those of the calculation of the carriers.

### From the bands alone

The Seebeck coefficient S is the mean entropy that a carrier takes with it, over its charge. It depends on how the time between collisions changes with energy, and not on its size, so with few carriers, all of one kind, the bands nearly settle it. Rigid bands are filled to each doping. Two simple models show how much it hangs on the scattering: one time for all carriers, and a rate in proportion to the density of states, as sound waves give. σ/τ is the conductivity for each second of that one time. A mean S is tr(σS)/tr σ, in which each direction counts by its conductivity, so off-diagonal terms can put it outside the three entries shown. The second model's rate can turn the sign of S, which is that model's doing and no prediction. Where heat excites about as many carriers as the doping gives, electrons and holes cancel in S, which then hangs on the gap and on the ratio of their times.

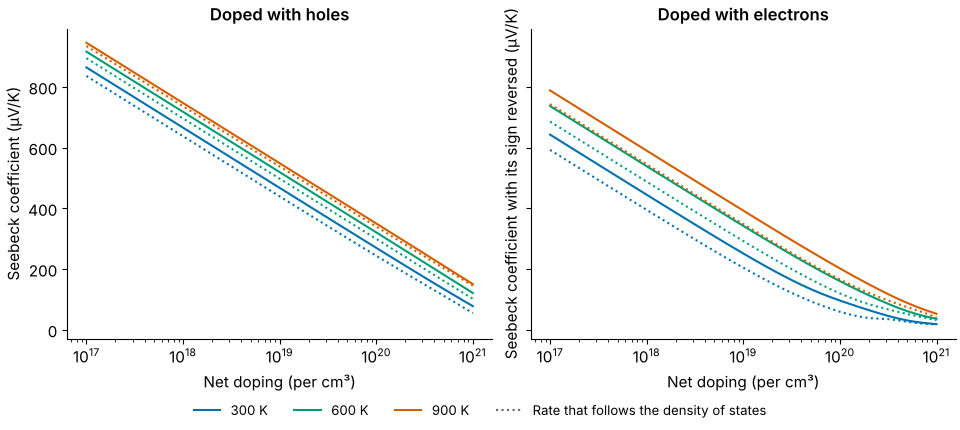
The Seebeck coefficient of Ag4B2OF8 (S3) from its bands alone, for grains side by side. Solid lines give every carrier the same time between collisions, and dotted ones a rate of scattering in proportion to the density of states.

With holes, BoltzTraP2's sums give the following, with S in μV/K:

| T (K) | Net doping per cm³ | Fermi level into the band (eV) | S xx | S yy | S zz | Mean S | Mean S in the second model | σ/τ (S/(m s)) |
| --- | --- | --- | --- | --- | --- | --- | --- | --- |
| 300 | 10¹⁷ | −0.205 | +858 | +875 | +861 | +864 | +836 | 9.80×10¹⁴ |
| 300 | 3×10¹⁷ | −0.177 | +764 | +781 | +766 | +770 | +741 | 2.94×10¹⁵ |
| 300 | 10¹⁸ | −0.146 | +660 | +677 | +663 | +666 | +638 | 9.80×10¹⁵ |
| 300 | 3×10¹⁸ | −0.117 | +565 | +582 | +568 | +571 | +543 | 2.94×10¹⁶ |
| 300 | 10¹⁹ | −0.086 | +462 | +478 | +465 | +467 | +440 | 9.78×10¹⁶ |
| 300 | 3×10¹⁹ | −0.057 | +367 | +384 | +371 | +373 | +346 | 2.93×10¹⁷ |
| 300 | 10²⁰ | −0.023 | +264 | +280 | +271 | +270 | +244 | 9.64×10¹⁷ |
| 300 | 3×10²⁰ | +0.013 | +172 | +185 | +185 | +177 | +153 | 2.80×10¹⁸ |
| 300 | 10²¹ | +0.070 | +73 | +86 | +119 | +78 | +55 | 8.05×10¹⁸ |
| 600 | 10¹⁷ | −0.460 | +910 | +926 | +980 | +916 | +895 | 7.18×10¹⁴ |
| 600 | 3×10¹⁷ | −0.403 | +815 | +832 | +885 | +822 | +800 | 2.16×10¹⁵ |
| 600 | 10¹⁸ | −0.341 | +712 | +728 | +781 | +718 | +696 | 7.18×10¹⁵ |
| 600 | 3×10¹⁸ | −0.284 | +617 | +633 | +687 | +623 | +602 | 2.15×10¹⁶ |
| 600 | 10¹⁹ | −0.221 | +513 | +530 | +583 | +519 | +498 | 7.17×10¹⁶ |
| 600 | 3×10¹⁹ | −0.164 | +418 | +435 | +489 | +425 | +403 | 2.14×10¹⁷ |
| 600 | 10²⁰ | −0.100 | +315 | +331 | +387 | +321 | +299 | 7.05×10¹⁷ |
| 600 | 3×10²⁰ | −0.038 | +219 | +236 | +296 | +226 | +205 | 2.03×10¹⁸ |
| 600 | 10²¹ | +0.044 | +114 | +131 | +204 | +121 | +102 | 5.78×10¹⁸ |
| 900 | 10¹⁷ | −0.733 | +942 | +952 | +1016 | +946 | +935 | 5.27×10¹⁴ |
| 900 | 3×10¹⁷ | −0.648 | +847 | +857 | +921 | +851 | +840 | 1.58×10¹⁵ |
| 900 | 10¹⁸ | −0.555 | +743 | +753 | +817 | +747 | +736 | 5.27×10¹⁵ |
| 900 | 3×10¹⁸ | −0.470 | +649 | +659 | +723 | +652 | +642 | 1.58×10¹⁶ |
| 900 | 10¹⁹ | −0.376 | +545 | +555 | +619 | +549 | +538 | 5.26×10¹⁶ |
| 900 | 3×10¹⁹ | −0.290 | +450 | +460 | +524 | +454 | +443 | 1.57×10¹⁷ |
| 900 | 10²⁰ | −0.195 | +346 | +356 | +421 | +350 | +340 | 5.17×10¹⁷ |
| 900 | 3×10²⁰ | −0.106 | +251 | +261 | +326 | +255 | +246 | 1.50×10¹⁸ |
| 900 | 10²¹ | +0.004 | +147 | +155 | +222 | +150 | +146 | 4.36×10¹⁸ |

With four different tenths of the k-points left out of the fit, the mean S at 300 K and 10¹⁹ holes per cm³ is +467.4, +467.4, +469.0 and +467.5.

With electrons, BoltzTraP2's sums give the following, with S in μV/K:

| T (K) | Net doping per cm³ | Fermi level into the band (eV) | S xx | S yy | S zz | Mean S | Mean S in the second model | σ/τ (S/(m s)) |
| --- | --- | --- | --- | --- | --- | --- | --- | --- |
| 300 | 10¹⁷ | −0.131 | −651 | −652 | −608 | −643 | −593 | 3.70×10¹⁵ |
| 300 | 3×10¹⁷ | −0.102 | −557 | −557 | −513 | −548 | −498 | 1.11×10¹⁶ |
| 300 | 10¹⁸ | −0.071 | −453 | −454 | −410 | −445 | −395 | 3.70×10¹⁶ |
| 300 | 3×10¹⁸ | −0.041 | −360 | −360 | −316 | −351 | −302 | 1.11×10¹⁷ |
| 300 | 10¹⁹ | −0.006 | −259 | −260 | −214 | −251 | −205 | 3.64×10¹⁷ |
| 300 | 3×10¹⁹ | +0.033 | −174 | −175 | −130 | −167 | −125 | 1.06×10¹⁸ |
| 300 | 10²⁰ | +0.099 | −99 | −100 | −76 | −96 | −59 | 3.34×10¹⁸ |
| 300 | 3×10²⁰ | +0.206 | −52 | −51 | −7 | −48 | −35 | 9.24×10¹⁸ |
| 300 | 10²¹ | +0.479 | −18 | −20 | +19 | −18 | −18 | 2.59×10¹⁹ |
| 600 | 10¹⁷ | −0.317 | −744 | −745 | −690 | −737 | −686 | 3.39×10¹⁵ |
| 600 | 3×10¹⁷ | −0.260 | −650 | −650 | −596 | −642 | −591 | 1.02×10¹⁶ |
| 600 | 10¹⁸ | −0.198 | −546 | −547 | −492 | −539 | −488 | 3.39×10¹⁶ |
| 600 | 3×10¹⁸ | −0.140 | −452 | −452 | −398 | −445 | −394 | 1.01×10¹⁷ |
| 600 | 10¹⁹ | −0.075 | −349 | −350 | −296 | −342 | −292 | 3.37×10¹⁷ |
| 600 | 3×10¹⁹ | −0.011 | −258 | −259 | −206 | −252 | −204 | 9.98×10¹⁷ |
| 600 | 10²⁰ | +0.077 | −166 | −166 | −114 | −160 | −120 | 3.22×10¹⁸ |
| 600 | 3×10²⁰ | +0.198 | −94 | −93 | −30 | −88 | −69 | 8.97×10¹⁸ |
| 600 | 10²¹ | +0.479 | −36 | −38 | +18 | −36 | −31 | 2.59×10¹⁹ |
| 900 | 10¹⁷ | −0.525 | −796 | −795 | −731 | −788 | −743 | 3.19×10¹⁵ |
| 900 | 3×10¹⁷ | −0.439 | −701 | −701 | −637 | −694 | −649 | 9.57×10¹⁵ |
| 900 | 10¹⁸ | −0.346 | −597 | −597 | −533 | −590 | −545 | 3.19×10¹⁶ |
| 900 | 3×10¹⁸ | −0.260 | −503 | −503 | −439 | −496 | −451 | 9.56×10¹⁶ |
| 900 | 10¹⁹ | −0.164 | −400 | −399 | −335 | −393 | −348 | 3.18×10¹⁷ |
| 900 | 3×10¹⁹ | −0.073 | −307 | −306 | −242 | −300 | −258 | 9.46×10¹⁷ |
| 900 | 10²⁰ | +0.041 | −208 | −208 | −142 | −202 | −166 | 3.08×10¹⁸ |
| 900 | 3×10²⁰ | +0.182 | −126 | −125 | −51 | −121 | −99 | 8.72×10¹⁸ |
| 900 | 10²¹ | +0.476 | −54 | −53 | −21 | −53 | −41 | 2.58×10¹⁹ |

With four different tenths of the k-points left out of the fit, the mean S at 300 K and 10¹⁹ electrons per cm³ is −251.4, −251.2, −250.7 and −250.5.

### Limits

The error bar on a Seebeck coefficient from the bands alone is its largest change when a tenth of the k-points is left out of the fit. That covers the sampling alone, and not the functional or the model. Along [0 0 1] the holes' mass is over 3, so their motion that way would be by hopping, and band transport's values along it aren't to be believed. Two of the holes' bands meet within 0.1 eV of the edge. The series rounds such a crossing, which can move the mass by more than its error bar. Spin–orbit coupling is left out of S3, though heavy elements make up much of a band edge in the run that relaxed the cell, so that side's mass is uncertain. No power factor is given. It would need the static permittivity and the elastic constants of this cell from DFT. The bands are taken as rigid, and as they are at 0 K. Whether the crystal can be doped so far, or survives these temperatures, isn't decided here.
